# Simulated properties of TiBe2Se3O10, polymorph S2

The nominal charges in TiBe2Se3O10 are Ti +4, Be +2, Se +4 and O -2. A structure search gave the polymorphs and their orderings their names. “The learned potential” is the interatomic potential of that search. Our DFT code, like VASP, is a plane-wave DFT code. These logs supplement a report on the compound, whose other calculations supply the inputs that aren't derived here.

S2, an ordered state, as relaxed in r²SCAN+rVV10 with no U, in fractional coordinates:
P1; a 4.912, b 6.513, c 7.020, α 117.5, β 93.7, γ 100.2
Ti 0.346 0.918 0.890
Be 0.691 0.498 0.733
Be 0.758 0.313 0.285
Se 0.193 0.460 0.986
Se 0.764 0.808 0.537
Se 0.213 0.144 0.400
O 0.403 0.575 0.841
O 0.714 0.558 0.293
O 0.574 0.277 0.468
O 0.431 0.807 0.593
O 0.089 0.345 0.357
O 0.891 0.718 0.716
O 0.177 0.918 0.139
O 0.655 0.090 0.052
O 0.874 0.397 0.845
O 0.228 0.174 0.866
Ti has 5 O at 1.69–2.17 Å, not counting any longer bonds; Be has 4 O at 1.57–1.72 Å; Se has 3 O at 1.67–1.80 Å.
By those neighbours, no two Ti share an anion; the Be polyhedra share corners with one another and form isolated groups; no two Se share an anion. All the bonds between cations and anions together form a three-dimensional network.

A calculation below may use another cell or other axes, or relax the structure again.

## Charges and bonding of TiBe2Se3O10 in polymorph S2

It is one ordered structure, in space group P1.

Bader's analysis divides space at the surfaces across which the electron density has no gradient, so that each nucleus has a basin. The basins were found in the density of all electrons, rebuilt from the projector-augmented waves, with the weights of Yu and Trinkle in critic2. The smooth valence density was then added up in them, since a grid can't resolve the cusps at the nuclei.

The cell has 16 atoms, and these vectors in Å, which fix the axes x, y and z and all fractional coordinates: a₁ = (4.9117, -0.0087, -0.0048); a₂ = (1.1697, 6.4075, 0.0256); a₃ = (1.6187, 3.0067, 6.1505). The density is that of r²SCAN+rVV10 in VASP at 600 eV, on a 5×4×4 mesh of k-points, and is tabulated on a grid of 72×96×108 points.

```
       N       E                     dE             d eps       ncg     rms          rms(c)
DAV:   1    -0.152887081494E+03   -0.15289E+03   -0.30490E+00  7978   0.242E+01    0.276E+00
DAV:   2    -0.152744663123E+03    0.14242E+00   -0.56456E-01  9110   0.157E+01    0.182E+00
DAV:   3    -0.152696365983E+03    0.48297E-01   -0.97095E-02  8766   0.651E+00    0.522E-01
DAV:   4    -0.152695251810E+03    0.11142E-02   -0.24862E-02  9868   0.153E+00    0.217E-01
DAV:   5    -0.152695049437E+03    0.20237E-03   -0.23159E-03  8562   0.595E-01    0.103E-01
DAV:   6    -0.152695057419E+03   -0.79819E-05   -0.70987E-04  9694   0.272E-01    0.260E-02
DAV:   7    -0.152695062406E+03   -0.49879E-05   -0.76104E-05  8336   0.926E-02    0.139E-02
DAV:   8    -0.152695064386E+03   -0.19797E-05   -0.71222E-06  4272   0.421E-02
   1 F= -.15269506E+03 E0= -.15269506E+03  d E =-.245498E-15
```

This is critic2's table, with the atoms in order of atomic number. Volumes are in bohr³, each of 0.14818 Å³. The last column has the valence electrons in each basin, and the columns cp, ncp and mult, which label the sites, aren't used. Nor are Pop and Lap, the sums of the whole density and its Laplacian, which the cusps spoil.

```
* Integrated atomic properties
# Integrable properties 1 to 4
# Id   cp   ncp   Name  Z   mult     Volume            Pop             Lap          electrons
  1    1    1      Be   4   --   9.96469540E+00  2.23567336E+00 -9.76985127E-02  2.52683026E-01
  2    2    2      Be   4   --   9.54572077E+00  2.24316485E+00  1.88572721E-01  2.61201762E-01
  3    3    3      O    8   --   9.30763367E+01  9.28124174E+00  5.09820571E+00  7.26619937E+00
  4    4    4      O    8   --   1.03003294E+02  9.19963356E+00 -1.63754334E+01  7.22014610E+00
  5    5    5      O    8   --   9.21857300E+01  9.31050843E+00 -1.18090156E+01  7.32356372E+00
  6    6    6      O    8   --   9.60219985E+01  9.13001413E+00  1.68913003E+01  7.10914221E+00
  7    7    7      O    8   --   9.22896446E+01  9.19007856E+00  7.94375974E-02  7.20473548E+00
  8    8    8      O    8   --   8.53225987E+01  9.27042966E+00  7.48206971E+00  7.25630328E+00
  9    9    9      O    8   --   9.83901401E+01  9.16895029E+00 -3.65727819E-01  7.12345861E+00
  10   10   10     O    8   --   9.99154622E+01  9.12953472E+00  4.47004595E-01  7.14120772E+00
  11   11   11     O    8   --   9.86209353E+01  9.29717413E+00 -1.85045661E+01  7.24237120E+00
  12   12   12     O    8   --   9.02199072E+01  9.10584317E+00  4.91346084E-01  7.13214865E+00
  13   13   13     Ti   22  --   4.97529372E+01  2.06020688E+01 -3.31175983E+00  9.69200270E+00
  14   14   14     Se   34  --   9.31840706E+01  3.08210139E+01 -8.11677456E-01  3.87257601E+00
  15   15   15     Se   34  --   9.75476003E+01  6.18783556E+01  2.02044285E+01  3.95272643E+00
  16   16   16     Se   34  --   9.52955447E+01  3.04907662E+01  3.93513538E-01  3.94953339E+00
------------------------------------------------------------------------------------------------
  Sum                            1.30433662E+03  2.40354451E+02  3.29623551E-11  9.39999997E+01
```

critic2 took 2.7 s, reading the grids included, with 16 threads (Intel(R) Xeon(R) Processor).

The basins hold 94.000 of the cell's 94 valence electrons, and fill 193.28 of its 193.28 Å³. An atom's charge is the valence count that the calculation gives it, less the electrons N in its basin. Its radius is that of a sphere of the basin's volume.

| Site | Atoms | Fractional position | Valence | N | Charge (e) | Volume (Å³) | Radius (Å) |
| --- | --- | --- | --- | --- | --- | --- | --- |
| Ti | 1 | 0.346 0.972 0.110 | 12 | 9.692 | +2.308 | 7.37 | 1.21 |
| Be1 | 1 | 0.691 0.235 0.267 | 2 | 0.253 | +1.747 | 1.48 | 0.71 |
| Be2 | 1 | 0.758 0.971 0.715 | 2 | 0.261 | +1.739 | 1.41 | 0.70 |
| Se1 | 1 | 0.193 0.527 0.014 | 6 | 3.873 | +2.127 | 13.81 | 1.49 |
| Se2 | 1 | 0.764 0.729 0.463 | 6 | 3.953 | +2.047 | 14.46 | 1.51 |
| Se3 | 1 | 0.213 0.256 0.600 | 6 | 3.950 | +2.050 | 14.12 | 1.50 |
| O1 | 1 | 0.403 0.266 0.159 | 6 | 7.266 | -1.266 | 13.79 | 1.49 |
| O2 | 1 | 0.714 0.735 0.707 | 6 | 7.220 | -1.220 | 15.26 | 1.54 |
| O3 | 1 | 0.574 0.191 0.532 | 6 | 7.324 | -1.324 | 13.66 | 1.48 |
| O4 | 1 | 0.431 0.785 0.407 | 6 | 7.109 | -1.109 | 14.23 | 1.50 |
| O5 | 1 | 0.089 0.012 0.643 | 6 | 7.205 | -1.205 | 13.68 | 1.48 |
| O6 | 1 | 0.891 0.998 0.284 | 6 | 7.256 | -1.256 | 12.64 | 1.45 |
| O7 | 1 | 0.177 0.221 0.861 | 6 | 7.123 | -1.123 | 14.58 | 1.52 |
| O8 | 1 | 0.655 0.963 0.948 | 6 | 7.141 | -1.141 | 14.81 | 1.52 |
| O9 | 1 | 0.874 0.448 0.155 | 6 | 7.242 | -1.242 | 14.61 | 1.52 |
| O10 | 1 | 0.228 0.692 0.134 | 6 | 7.132 | -1.132 | 13.37 | 1.47 |

For an error bar the charges were found again in r²SCAN with lighter settings: 500 eV, a 2×2×2 mesh, a grid of 60×80×90 points and no rVV10.

```
* Integrated atomic properties
# Integrable properties 1 to 4
# Id   cp   ncp   Name  Z   mult     Volume            Pop             Lap          electrons
  1    1    1      Be   4   --   1.01027145E+01  2.23825308E+00  4.49709488E-02  2.55649790E-01
  2    2    2      Be   4   --   9.66731818E+00  2.24297070E+00 -2.31139987E-01  2.63960754E-01
  3    3    3      O    8   --   9.30508457E+01  9.24746204E+00 -4.69757950E+00  7.26623366E+00
  4    4    4      O    8   --   1.03036144E+02  9.20511464E+00  4.57834470E+00  7.21904603E+00
  5    5    5      O    8   --   9.20717388E+01  9.29686488E+00  1.27220832E+00  7.32147085E+00
  6    6    6      O    8   --   9.60278639E+01  9.10494070E+00  4.32854136E-01  7.10756760E+00
  7    7    7      O    8   --   9.22789049E+01  9.26482667E+00  5.69651141E-01  7.20318747E+00
  8    8    8      O    8   --   8.52340653E+01  9.20164888E+00 -2.82058908E-01  7.25456818E+00
  9    9    9      O    8   --   9.83317019E+01  9.07253299E+00  4.44388956E-01  7.12178143E+00
  10   10   10     O    8   --   9.97036697E+01  9.10993327E+00 -1.75282030E-02  7.13560268E+00
  11   11   11     O    8   --   9.86429852E+01  9.23641855E+00  2.32392991E+00  7.24059284E+00
  12   12   12     O    8   --   9.02511936E+01  9.09671625E+00 -2.20147000E+00  7.13126175E+00
  13   13   13     Ti   22  --   4.98752457E+01  1.95690586E+01  5.12308217E+00  9.69654847E+00
  14   14   14     Se   34  --   9.31718617E+01  3.05499835E+01  9.98396318E-01  3.87499428E+00
  15   15   15     Se   34  --   9.76128630E+01  3.17449770E+01 -7.49680351E+00  3.95579298E+00
  16   16   16     Se   34  --   9.52774997E+01  3.05341819E+01 -8.61246494E-01  3.95174105E+00
------------------------------------------------------------------------------------------------
  Sum                            1.30433662E+03  2.08715884E+02 -3.34354766E-12  9.39999998E+01
```

critic2 took 1.4 s, reading the grids included, with 16 threads (AMD EPYC).

Then they were found with those settings in the hybrid HSE06.

```
       N       E                     dE             d eps       ncg     rms          rms(c)
DAV:   1    -0.129954280906E+03   -0.12995E+03   -0.14770E+00  1532   0.161E+01    0.109E+00
DAV:   2    -0.129948150423E+03    0.61305E-02   -0.15868E-01  1764   0.428E+00    0.715E-01
DAV:   3    -0.129941539704E+03    0.66107E-02   -0.33666E-02  1814   0.237E+00    0.534E-01
DAV:   4    -0.129940281294E+03    0.12584E-02   -0.60113E-03  1618   0.892E-01    0.405E-01
DAV:   5    -0.129938753371E+03    0.15279E-02   -0.29209E-03  1256   0.557E-01    0.263E-01
DAV:   6    -0.129938413739E+03    0.33963E-03   -0.10900E-03   834   0.364E-01    0.188E-01
DAV:   7    -0.129938226029E+03    0.18771E-03   -0.56613E-04   632   0.340E-01    0.140E-01
DAV:   8    -0.129938143546E+03    0.82483E-04   -0.41606E-04   652   0.284E-01    0.102E-01
DAV:   9    -0.129938118533E+03    0.25013E-04   -0.28444E-04   548   0.311E-01    0.766E-02
DAV:  10    -0.129938118490E+03    0.43431E-07   -0.26117E-04   536   0.254E-01    0.555E-02
DAV:  11    -0.129938129434E+03   -0.10944E-04   -0.21475E-04   512   0.271E-01    0.413E-02
DAV:  12    -0.129938143078E+03   -0.13645E-04   -0.17646E-04   506   0.217E-01    0.298E-02
DAV:  13    -0.129938156247E+03   -0.13169E-04   -0.13923E-04   500   0.221E-01    0.226E-02
DAV:  14    -0.129938167290E+03   -0.11043E-04   -0.10907E-04   494   0.174E-01
   1 F= -.12993817E+03 E0= -.12993817E+03  d E =-.265777E-48
```

```
* Integrated atomic properties
# Integrable properties 1 to 4
# Id   cp   ncp   Name  Z   mult     Volume            Pop             Lap          electrons
  1    1    1      Be   4   --   1.02624961E+01  2.24721667E+00  4.16559313E-02  2.64369743E-01
  2    2    2      Be   4   --   9.81433901E+00  2.25225131E+00 -2.33569584E-01  2.72983838E-01
  3    3    3      O    8   --   9.32290575E+01  9.26449255E+00 -4.50006582E+00  7.28291810E+00
  4    4    4      O    8   --   1.03455912E+02  9.21852269E+00  4.81717436E+00  7.23243560E+00
  5    5    5      O    8   --   9.21572554E+01  9.30356899E+00  1.28242689E+00  7.32819106E+00
  6    6    6      O    8   --   9.65356976E+01  9.13052968E+00  5.93080083E-01  7.13281438E+00
  7    7    7      O    8   --   9.25337679E+01  9.27797021E+00  5.95696455E-01  7.21621317E+00
  8    8    8      O    8   --   8.53131370E+01  9.21488017E+00 -2.55754764E-01  7.26750691E+00
  9    9    9      O    8   --   9.88307452E+01  9.09825923E+00  7.48809324E-01  7.14720745E+00
  10   10   10     O    8   --   9.99780272E+01  9.12871826E+00 -1.39482136E-01  7.15443999E+00
  11   11   11     O    8   --   9.88352714E+01  9.24859225E+00  1.98202134E+00  7.25254868E+00
  12   12   12     O    8   --   9.06359300E+01  9.12327045E+00 -2.09160510E+00  7.15727024E+00
  13   13   13     Ti   22  --   4.93683830E+01  1.94989637E+01  4.77570936E+00  9.62655143E+00
  14   14   14     Se   34  --   9.23024139E+01  3.05077234E+01  8.87083549E-01  3.83357725E+00
  15   15   15     Se   34  --   9.67469567E+01  3.17065756E+01 -7.42475675E+00  3.91824726E+00
  16   16   16     Se   34  --   9.43372263E+01  3.04945799E+01 -1.07842315E+00  3.91272473E+00
------------------------------------------------------------------------------------------------
  Sum                            1.30433662E+03  2.08716115E+02 -1.73350223E-12  9.39999998E+01
```

The error bar is the root of the sum of the squares of the two changes in each element's mean. It covers the settings and the choice between these two functionals, and not the choice of how to divide space.

| Element | First run (e) | Lighter settings (e) | HSE06 (e) | ± |
| --- | --- | --- | --- | --- |
| Ti | +2.308 | +2.303 | +2.373 | 0.070 |
| Be | +1.743 | +1.740 | +1.731 | 0.009 |
| Se | +2.075 | +2.072 | +2.112 | 0.039 |
| O | -1.202 | -1.200 | -1.217 | 0.017 |

Hirshfeld's rule divides space otherwise. It shares the density at each point among the atoms in proportion to their free, neutral densities, and usually gives smaller charges. Here it was applied to the smooth valence density of the first run.

```
* Integrated atomic properties
# Integrable properties 1 to 4
# Id   cp   ncp   Name  Z   mult     Volume            Pop             Lap          electrons
  1    1    1      Be   4   --   7.54671531E+01  3.79496082E+00  4.13571281E+00  1.83137234E+00
  2    2    2      Be   4   --   7.31239755E+01  3.82483074E+00  4.14252449E+00  1.86475031E+00
  3    3    3      O    8   --   5.57760245E+01  8.27101322E+00 -2.63861598E+00  6.24051844E+00
  4    4    4      O    8   --   6.45665811E+01  8.24486596E+00 -2.19863509E+00  6.24317683E+00
  5    5    5      O    8   --   5.48964543E+01  8.20795527E+00 -2.77774128E+00  6.19970535E+00
  6    6    6      O    8   --   6.37065525E+01  8.30601476E+00 -2.00153844E+00  6.27057299E+00
  7    7    7      O    8   --   6.00892807E+01  8.22848822E+00 -2.29509316E+00  6.21999757E+00
  8    8    8      O    8   --   5.37057770E+01  8.24452457E+00 -2.54624423E+00  6.21180337E+00
  9    9    9      O    8   --   6.22880980E+01  8.32212970E+00 -2.19627810E+00  6.26178716E+00
  10   10   10     O    8   --   6.22933472E+01  8.31847108E+00 -2.03973645E+00  6.32257998E+00
  11   11   11     O    8   --   6.17542121E+01  8.31488896E+00 -2.34690703E+00  6.23565207E+00
  12   12   12     O    8   --   5.88107692E+01  8.25485421E+00 -2.17075941E+00  6.26631567E+00
  13   13   13     Ti   22  --   1.35245636E+02  2.24007100E+01  5.30976410E+00  1.14732331E+01
  14   14   14     Se   34  --   1.40371834E+02  3.23265161E+01  3.48235120E+00  5.42766254E+00
  15   15   15     Se   34  --   1.42261376E+02  6.33438619E+01  2.92004389E+00  5.47064650E+00
  16   16   16     Se   34  --   1.39979545E+02  3.19503656E+01  3.22115271E+00  5.46022547E+00
------------------------------------------------------------------------------------------------
  Sum                            1.30433662E+03  2.40354451E+02  1.91702032E-09  9.39999997E+01
```

critic2 took 6.8 s, reading the grids included, with 16 threads (Intel(R) Xeon(R) Processor).

| Element | Valence | Mean N | Hirshfeld charge (e) | Bader charge (e) |
| --- | --- | --- | --- | --- |
| Ti | 12 | 11.473 | +0.527 | +2.308 |
| Be | 2 | 1.848 | +0.152 | +1.743 |
| Se | 6 | 5.453 | +0.547 | +2.075 |
| O | 6 | 6.247 | -0.247 | -1.202 |

The nominal charges are oxidation states that were assumed with the composition, and not calculated, so they need not be this structure's. Against them the mean Bader charges are Ti +2.31 for +4 (58%), Be +1.74 for +2 (87%), Se +2.08 for +4 (52%) and O -1.20 for -2 (60%).

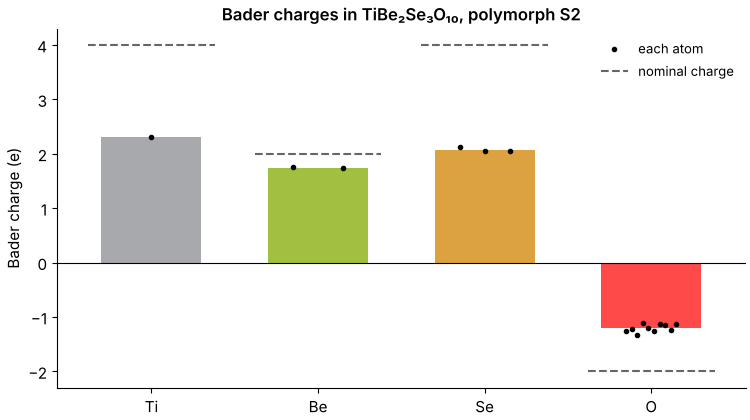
The Bader charge of each atom (dots) and each element's mean (bars), with the assumed nominal charges (dashed).

Neighbours are pairs with no third atom in the sphere that they span, and within 1.2 times either atom's nearest distance, with each distance scaled by the two covalent radii. A contact with under a fifth of the density of the densest one between the same elements is left out, as is one whose line dips twice. Along each pair's straight line the density of all electrons was interpolated, and its least value found. That lies close to the bond critical point of an unbent bond. It is low where closed shells touch, and higher where electrons are shared. Its place divides the distance into two radii.

| Pair | Distance (Å) | In the cell | Least density (e/Å³) | First radius (Å) | Second radius (Å) |
| --- | --- | --- | --- | --- | --- |
| Se3–O5 | 1.673 | 1 | 1.523 | 0.80 | 0.87 |
| Se1–O9 | 1.675 | 1 | 1.497 | 0.80 | 0.87 |
| Se2–O2 | 1.693 | 1 | 1.461 | 0.81 | 0.88 |
| Se1–O10 | 1.699 | 1 | 1.417 | 0.82 | 0.88 |
| Se2–O4 | 1.708 | 1 | 1.406 | 0.82 | 0.89 |
| Se3–O7 | 1.710 | 1 | 1.393 | 0.82 | 0.89 |
| Se2–O6 | 1.738 | 1 | 1.333 | 0.83 | 0.90 |
| Se3–O3 | 1.757 | 1 | 1.278 | 0.84 | 0.91 |
| Se1–O1 | 1.797 | 1 | 1.176 | 0.86 | 0.93 |
| Ti–O8 | 1.689 | 1 | 1.464 | 0.86 | 0.83 |
| Ti–O10 | 1.933 | 1 | 0.699 | 0.97 | 0.97 |
| Ti–O4 | 1.967 | 1 | 0.672 | 0.98 | 0.98 |
| Ti–O7 | 1.985 | 1 | 0.643 | 0.99 | 0.99 |
| Ti–O1 | 2.170 | 1 | 0.405 | 1.06 | 1.11 |
| Be1–O9 | 1.569 | 1 | 0.602 | 0.55 | 1.02 |
| Be2–O8 | 1.575 | 1 | 0.612 | 0.55 | 1.02 |
| Be2–O5 | 1.616 | 1 | 0.535 | 0.57 | 1.05 |
| Be2–O2 | 1.623 | 1 | 0.534 | 0.57 | 1.05 |
| Be1–O6 | 1.644 | 1 | 0.507 | 0.56 | 1.09 |
| Be1–O1 | 1.691 | 1 | 0.437 | 0.57 | 1.12 |
| Be2–O3 | 1.699 | 1 | 0.422 | 0.58 | 1.12 |
| Be1–O3 | 1.720 | 1 | 0.404 | 0.58 | 1.14 |

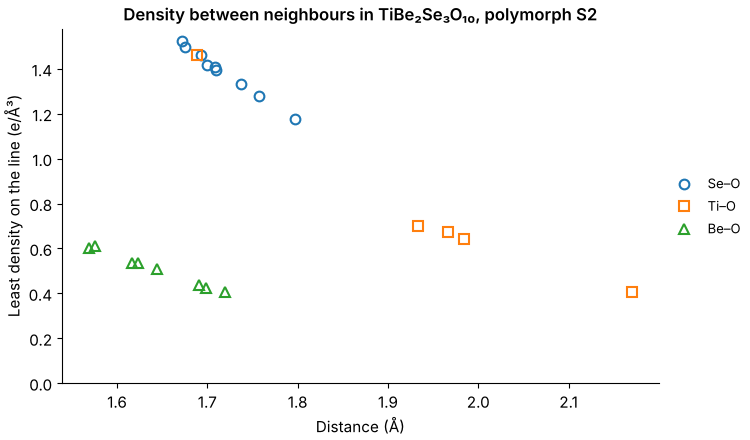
The least electron density on the straight line between each pair of neighbours, against their distance.

This is the density in e/Å³ along the densest contact of each pair of elements, against the share of the way from the first atom to the second.

| Share | Se–O, 1.67 Å | Ti–O, 1.69 Å | Be–O, 1.58 Å |
| --- | --- | --- | --- |
| 0.15 | 79.1 | 21.5 | 7.89 |
| 0.20 | 35 | 10.6 | 2.86 |
| 0.25 | 13.6 | 8.16 | 1.21 |
| 0.30 | 5.48 | 5.71 | 0.709 |
| 0.35 | 2.71 | 3.69 | 0.612 |
| 0.40 | 1.81 | 2.41 | 0.677 |
| 0.45 | 1.55 | 1.73 | 0.833 |
| 0.50 | 1.54 | 1.47 | 1.08 |
| 0.55 | 1.69 | 1.54 | 1.43 |
| 0.60 | 1.98 | 1.86 | 1.94 |
| 0.65 | 2.44 | 2.44 | 2.64 |
| 0.70 | 3.13 | 3.32 | 3.6 |
| 0.75 | 4.05 | 4.53 | 4.84 |
| 0.80 | 5.18 | 6.01 | 6.3 |
| 0.85 | 7.06 | 8.13 | 8.84 |

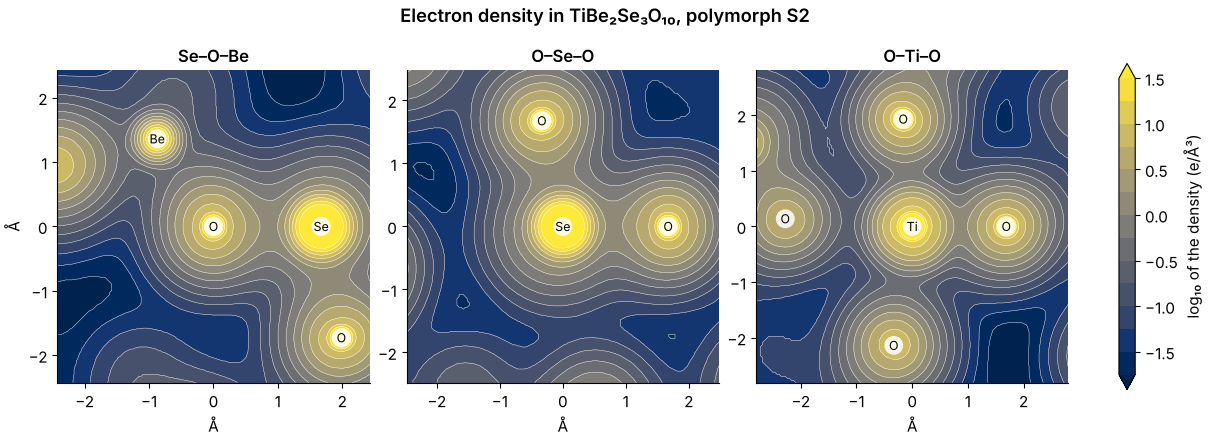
The density of all electrons in planes through Se–O–Be, O–Se–O and O–Ti–O, with contours a quarter of a decade apart. Atoms within 0.35 Å of a plane are labelled.

The electron localisation function, ELF, is near 1 where electrons pair, 0.5 in a uniform gas, and near 0 between closed shells. It was found from the smooth valence orbitals on a grid of 30×40×42 points, so it is only qualitative near a nucleus, and means nothing inside the cores. These are its values along the same lines.

| Share | Se–O | Ti–O | Be–O |
| --- | --- | --- | --- |
| 0.25 | 0.61 | 0.79 | 0.29 |
| 0.30 | 0.66 | 0.76 | 0.52 |
| 0.35 | 0.71 | 0.66 | 0.69 |
| 0.40 | 0.74 | 0.48 | 0.80 |
| 0.45 | 0.76 | 0.33 | 0.85 |
| 0.50 | 0.77 | 0.30 | 0.87 |
| 0.55 | 0.78 | 0.44 | 0.88 |
| 0.60 | 0.79 | 0.65 | 0.88 |
| 0.65 | 0.78 | 0.78 | 0.87 |
| 0.70 | 0.74 | 0.81 | 0.84 |
| 0.75 | 0.67 | 0.77 | 0.78 |

| Pair | Mean ELF where the density is least |
| --- | --- |
| Se–O | 0.75 |
| Ti–O | 0.20 |
| Be–O | 0.64 |

Only the outer shell of Be counts in this ELF, which raises it beside that element even where a bond is ionic. A high value there doesn't show covalent bonding.

Its maxima above 0.6 that lie over 0.45 Å from every nucleus mark bonding pairs, lone pairs, or the closed outer shell of an anion or a cation. One this close to a heavy atom can lie inside its core. In a void with almost no density the function is unreliable. Those over 0.5 Å beyond the nearest atom's covalent radius aren't listed. This is the highest beside each site.

| Nearest site | ELF | Fractional position | Distance (Å) | Next nearest | Its distance (Å) |
| --- | --- | --- | --- | --- | --- |
| Se1 | 0.99 | 0.233 0.575 0.881 | 0.82 | O10 | 2.23 |
| Se2 | 0.98 | 0.867 0.625 0.452 | 0.79 | O2 | 2.16 |
| Se3 | 0.98 | 0.167 0.375 0.524 | 0.74 | O7 | 2.11 |
| O2 | 0.89 | 0.767 0.650 0.762 | 0.56 | Se2 | 1.92 |
| O3 | 0.89 | 0.633 0.100 0.619 | 0.70 | Be2 | 1.01 |
| O6 | 0.88 | 0.800 0.075 0.286 | 0.61 | Be1 | 1.05 |
| O5 | 0.88 | 0.167 0.000 0.571 | 0.59 | Se3 | 1.83 |
| O7 | 0.88 | 0.067 0.275 0.881 | 0.62 | Se3 | 2.00 |
| O4 | 0.88 | 0.367 0.800 0.476 | 0.55 | Se2 | 1.92 |
| O8 | 0.88 | 0.700 0.950 0.857 | 0.66 | Be2 | 0.92 |
| O10 | 0.88 | 0.133 0.675 0.214 | 0.62 | Se1 | 2.00 |
| O9 | 0.88 | 0.833 0.525 0.190 | 0.64 | Se1 | 1.91 |
| O1 | 0.88 | 0.533 0.275 0.167 | 0.67 | Be1 | 1.08 |
| Ti | 0.86 | 0.400 0.025 0.119 | 0.50 | O8 | 1.66 |

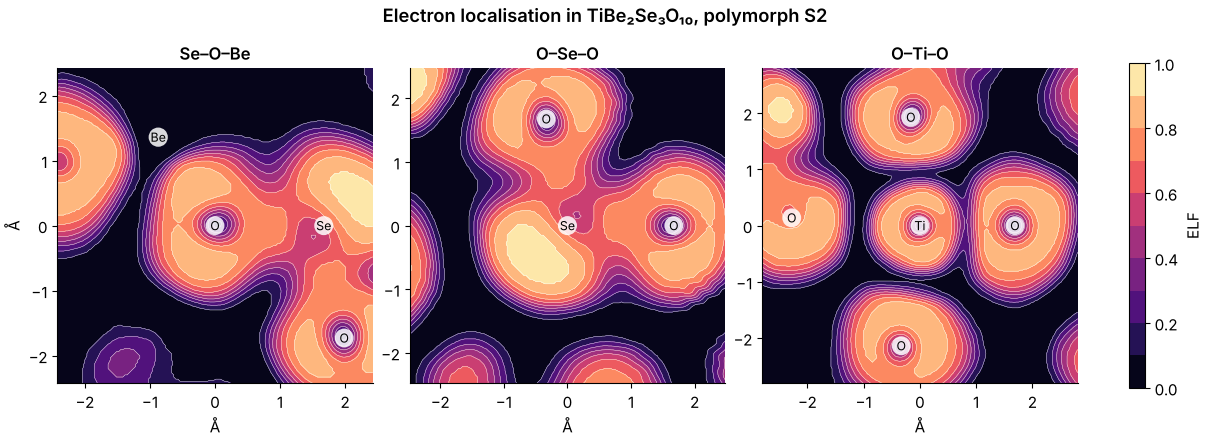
The electron localisation function of the valence electrons in planes through Se–O–Be, O–Se–O and O–Ti–O. Atoms within 0.35 Å of a plane are labelled, and values inside their cores mean nothing. Any specks or ragged edges where the density is low are numerical noise.

VASP averages an electron's electrostatic energy in the smooth density over a small sphere round each nucleus. Between atoms of one element, a lower energy tends to bind the core electrons more tightly. It isn't a core level, which also feels exchange and correlation, and the true shape of the atom's own shells inside its sphere. So calculated core levels can split by more or less. These are VASP's values in eV, with the atoms in order of atomic number.

```
 average (electrostatic) potential at core
       1 -35.4192       2 -34.9090       3-120.7420       4-120.3240       5-120.9493
       6-120.5531       7-120.3588       8-120.6665       9-120.7071      10-119.8566
      11-120.3282      12-120.6245      13-106.3267      14 -61.6882      15 -61.5580
      16 -61.6890
```

| Site | Energy at the core (eV) | Below the element's mean (eV) | Madelung potential of the Bader charges (V) | Of the nominal charges (V) |
| --- | --- | --- | --- | --- |
| Ti | -106.327 | 0.00 | -26.00 | -45.27 |
| Be1 | -35.419 | +0.26 | -24.37 | -33.37 |
| Be2 | -34.909 | -0.26 | -24.16 | -34.21 |
| Se1 | -61.688 | +0.04 | -23.90 | -43.15 |
| Se2 | -61.558 | -0.09 | -21.98 | -40.71 |
| Se3 | -61.689 | +0.04 | -21.77 | -40.58 |
| O1 | -120.742 | +0.23 | +16.46 | +25.38 |
| O2 | -120.324 | -0.19 | +15.94 | +25.27 |
| O3 | -120.949 | +0.44 | +18.65 | +26.29 |
| O4 | -120.553 | +0.04 | +13.97 | +26.50 |
| O5 | -120.359 | -0.15 | +15.38 | +24.03 |
| O6 | -120.666 | +0.16 | +16.08 | +24.66 |
| O7 | -120.707 | +0.20 | +14.74 | +27.26 |
| O8 | -119.857 | -0.65 | +15.17 | +23.15 |
| O9 | -120.328 | -0.18 | +16.00 | +24.54 |
| O10 | -120.624 | +0.11 | +14.70 | +27.00 |

The Madelung potentials are Ewald sums over point charges at the other nuclei. A higher one binds electrons more tightly, but it leaves out the atom's own charge and the shapes of its neighbours, so it need not follow small shifts. Their energy, E = ½ Σ qV, is -14.83 eV per atom with the Bader charges and -41.32 with the nominal ones.

## Thermal expansion and heat capacity of polymorph S2

The phonons here are calculated in the learned interatomic potential that was used for the structure search.

A harmonic crystal doesn't expand. A real one does because its frequencies change with strain, so that straining it can lower the phonons' free energy at the cost of some elastic energy. Two routes are taken. The first expands to first order about the static structure, which gives every direction. The second finds the least of the free energy over several volumes, which also gives the bulk modulus against temperature, but it keeps the static shape of the cell at each volume. Neither includes the change of frequency that the phonons' own amplitudes bring.

### Polymorph S2

The structure (P1, 16 atoms) was taken from DFT and relaxed again in the learned potential, since phonons need a structure at rest in the forces that are used. Its volume went from 12.080 to 12.036 Å³ per atom, a change of −0.4%, and the furthest that an atom moved within the cell was 0.030 Å. The conventional cell is then a = 4.888, b = 6.509 and c = 7.055 Å, with α = 117.7°, β = 93.6° and γ = 100.4°.

The force constants come from moving each of the 16 atoms of the primitive cell by ±0.02 Å along three axes, in a supercell of 3200 atoms. On a mesh of 12×10×10 wave vectors, which avoids Γ, the frequencies reach 31.57 THz and average 13.43 THz. The lowest is 0.18 THz, so none is imaginary.

The mesh's modes are spread as follows, per atom of the crystal. Each mode is divided among the elements by their shares of its kinetic energy.

| Frequency (THz) | All | Be | O | Ti | Se |
| --- | --- | --- | --- | --- | --- |
| 0.00 to 1.05 | 0.0052 | 0.0002 | 0.0018 | 0.0005 | 0.0027 |
| 1.05 to 2.11 | 0.0749 | 0.0024 | 0.0248 | 0.0061 | 0.0415 |
| 2.11 to 3.16 | 0.1267 | 0.0035 | 0.0452 | 0.0108 | 0.0672 |
| 3.16 to 4.21 | 0.1978 | 0.0036 | 0.0803 | 0.0098 | 0.1041 |
| 4.21 to 5.26 | 0.1838 | 0.0029 | 0.0901 | 0.0128 | 0.0779 |
| 5.26 to 6.32 | 0.1716 | 0.0027 | 0.1048 | 0.0130 | 0.0510 |
| 6.32 to 7.37 | 0.1772 | 0.0037 | 0.1235 | 0.0158 | 0.0342 |
| 7.37 to 8.42 | 0.1108 | 0.0054 | 0.0768 | 0.0155 | 0.0131 |
| 8.42 to 9.47 | 0.1485 | 0.0093 | 0.1032 | 0.0159 | 0.0201 |
| 9.47 to 10.53 | 0.1336 | 0.0077 | 0.0938 | 0.0204 | 0.0117 |
| 10.53 to 11.58 | 0.0924 | 0.0054 | 0.0661 | 0.0113 | 0.0096 |
| 11.58 to 12.63 | 0.1631 | 0.0107 | 0.1284 | 0.0084 | 0.0156 |
| 12.63 to 13.68 | 0.1387 | 0.0097 | 0.1100 | 0.0095 | 0.0095 |
| 13.68 to 14.74 | 0.1017 | 0.0128 | 0.0693 | 0.0074 | 0.0122 |
| 14.74 to 15.79 | 0.1358 | 0.0198 | 0.0935 | 0.0096 | 0.0129 |
| 15.79 to 16.84 | 0.0381 | 0.0046 | 0.0285 | 0.0021 | 0.0028 |
| 16.84 to 17.89 | 0.0524 | 0.0172 | 0.0334 | 0.0006 | 0.0013 |
| 17.89 to 18.95 | 0.0101 | 0.0037 | 0.0058 | 0.0002 | 0.0003 |
| 18.95 to 20.00 | 0.1068 | 0.0434 | 0.0565 | 0.0009 | 0.0059 |
| 20.00 to 21.05 | 0.0804 | 0.0342 | 0.0422 | 0.0005 | 0.0036 |
| 21.05 to 22.10 | 0.1409 | 0.0297 | 0.0927 | 0.0003 | 0.0183 |
| 22.10 to 23.16 | 0.1509 | 0.0661 | 0.0713 | 0.0006 | 0.0130 |
| 23.16 to 24.21 | 0.1083 | 0.0281 | 0.0656 | 0.0028 | 0.0118 |
| 24.21 to 25.26 | 0.0406 | 0.0066 | 0.0285 | 0.0012 | 0.0042 |
| 25.26 to 26.32 | 0.0578 | 0.0042 | 0.0466 | 0.0018 | 0.0052 |
| 26.32 to 27.37 | 0.0579 | 0.0096 | 0.0436 | 0.0009 | 0.0038 |
| 27.37 to 28.42 | 0.0680 | 0.0103 | 0.0521 | 0.0009 | 0.0048 |
| 28.42 to 29.47 | 0.0231 | 0.0032 | 0.0179 | 0.0012 | 0.0008 |
| 29.47 to 30.53 | 0.0760 | 0.0092 | 0.0592 | 0.0050 | 0.0025 |
| 30.53 to 31.58 | 0.0266 | 0.0049 | 0.0195 | 0.0012 | 0.0010 |

#### Heat capacity and entropy

With x = hν/kT, a mode adds k·x²eˣ/(eˣ − 1)² to the heat capacity, k[x/(eˣ − 1) − ln(1 − e⁻ˣ)] to the entropy, and hν/2 + kT ln(1 − e⁻ˣ) to the free energy. These are averaged over the mesh, and given per atom. The mean square frequency is 247.56 THz², which corresponds to a Debye temperature of (h/k)·√(5⟨ν²⟩/3) = 975 K.

| T (K) | Free energy (meV) | Energy (meV) | Entropy (k) | Cv (k) | Cv (J/(g K)) |
| --- | --- | --- | --- | --- | --- |
| 0 | 83.31 | 83.31 | 0.0000 | 0.0000 | 0.0000 |
| 30 | 83.29 | 83.39 | 0.0395 | 0.1074 | 0.0309 |
| 40 | 83.24 | 83.52 | 0.0824 | 0.1978 | 0.0569 |
| 50 | 83.14 | 83.73 | 0.1372 | 0.2977 | 0.0856 |
| 75 | 82.67 | 84.65 | 0.3062 | 0.5517 | 0.1586 |
| 100 | 81.81 | 86.10 | 0.4980 | 0.7899 | 0.2271 |
| 125 | 80.52 | 88.04 | 0.6980 | 1.0072 | 0.2895 |
| 150 | 78.80 | 90.42 | 0.8993 | 1.2044 | 0.3462 |
| 200 | 74.07 | 96.37 | 1.2941 | 1.5453 | 0.4442 |
| 250 | 67.67 | 103.65 | 1.6698 | 1.8217 | 0.5237 |
| 300 | 59.71 | 111.99 | 2.0221 | 2.0414 | 0.5868 |
| 350 | 50.28 | 121.17 | 2.3503 | 2.2138 | 0.6364 |
| 400 | 39.49 | 131.01 | 2.6551 | 2.3487 | 0.6751 |
| 450 | 27.44 | 141.37 | 2.9381 | 2.4546 | 0.7056 |
| 500 | 14.20 | 152.13 | 3.2012 | 2.5385 | 0.7297 |
| 600 | −15.47 | 174.57 | 3.6755 | 2.6597 | 0.7645 |
| 700 | −48.98 | 197.86 | 4.0920 | 2.7403 | 0.7877 |
| 800 | −85.86 | 221.72 | 4.4617 | 2.7960 | 0.8037 |
| 900 | −125.76 | 246.00 | 4.7935 | 2.8359 | 0.8152 |
| 1000 | −168.39 | 270.57 | 5.0939 | 2.8654 | 0.8237 |

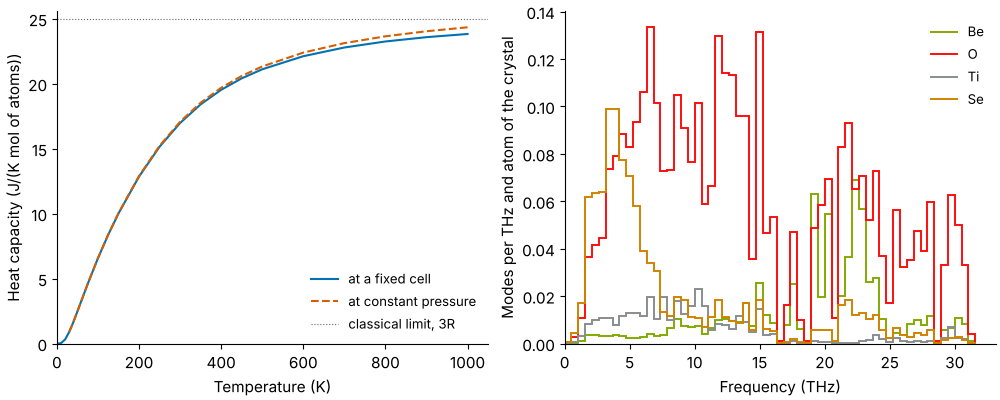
The lattice's heat capacity in S2 (left), and the density of the phonons from which it comes, divided among the elements by their shares of each mode's kinetic energy (right).

#### Stiffness

The cell was strained by ±0.6% in each of the six Voigt directions, with shears as engineering strains, and its atoms were relaxed each time. x, y and z are the Cartesian axes in which the conventional cell's unit vectors are a = (1.000, 0.000, 0.000), b = (−0.180, −0.984, 0.000), c = (−0.063, 0.485, −0.872). Stresses are in GPa, and positive in tension.

| Strain | xx | yy | zz | yz | xz | xy | Energy (meV/atom) | Largest shift (Å) |
| --- | --- | --- | --- | --- | --- | --- | --- | --- |
| +xx | 0.748 | 0.228 | 0.220 | 0.036 | −0.052 | 0.061 | 0.169 | 0.017 |
| −xx | −0.758 | −0.235 | −0.231 | −0.036 | 0.054 | −0.058 | 0.171 | 0.017 |
| +yy | 0.222 | 0.780 | 0.140 | 0.049 | 0.065 | 0.016 | 0.178 | 0.011 |
| −yy | −0.240 | −0.827 | −0.152 | −0.051 | −0.069 | −0.018 | 0.185 | 0.011 |
| +zz | 0.218 | 0.143 | 0.581 | 0.142 | −0.032 | −0.031 | 0.132 | 0.014 |
| −zz | −0.233 | −0.148 | −0.602 | −0.143 | 0.035 | 0.031 | 0.135 | 0.014 |
| +yz | 0.034 | 0.048 | 0.141 | 0.210 | 0.008 | 0.037 | 0.047 | 0.007 |
| −yz | −0.037 | −0.052 | −0.144 | −0.210 | −0.008 | −0.035 | 0.047 | 0.007 |
| +xz | −0.055 | 0.066 | −0.037 | 0.008 | 0.274 | 0.031 | 0.062 | 0.008 |
| −xz | 0.052 | −0.068 | 0.030 | −0.008 | −0.271 | −0.031 | 0.061 | 0.008 |
| +xy | 0.058 | 0.014 | −0.034 | 0.036 | 0.031 | 0.304 | 0.069 | 0.010 |
| −xy | −0.062 | −0.020 | 0.029 | −0.035 | −0.030 | −0.304 | 0.068 | 0.010 |

Each column of the stiffness is the difference between two such stresses over 0.012. So C₁₁ = (0.748 − (−0.758))/0.012 = 125.5 GPa. Making the matrix symmetric and giving it the relaxed structure's symmetry changes no entry by more than 0.1 GPa.

| C (GPa) | xx | yy | zz | yz | xz | xy |
| --- | --- | --- | --- | --- | --- | --- |
| xx | 125.5 | 38.5 | 37.6 | 6.0 | −8.9 | 10.0 |
| yy | 38.5 | 133.9 | 24.3 | 8.3 | 11.1 | 2.8 |
| zz | 37.6 | 24.3 | 98.6 | 23.8 | −5.6 | −5.2 |
| yz | 6.0 | 8.3 | 23.8 | 35.0 | 1.3 | 6.0 |
| xz | −8.9 | 11.1 | −5.6 | 1.3 | 45.4 | 5.1 |
| xy | 10.0 | 2.8 | −5.2 | 6.0 | 5.1 | 50.7 |

Its least eigenvalue is 23.9 GPa, so it resists every strain. Its inverse is the compliance S, and one over the sum of S's upper left nine entries is the static bulk modulus under even pressure, 53.9 GPa.

#### Grüneisen parameters

The force constants were calculated again in each of the twelve strained cells. A mode with eigenvector e and angular frequency ω then has γᵢ = −⟨e|∂D/∂εᵢ|e⟩/(2ω²) = −∂ln ω/∂εᵢ, where D is the dynamical matrix, and its volume parameter is the mean of γ along x, y and z. The optical modes at Γ are these. Modes within 0.005 THz share their mean. No separate long-range electric term is added to the phonons, so the splitting of longitudinal from transverse optical modes is missing at Γ and rough near it.

| Mode | THz | Mostly | γ xx | γ yy | γ zz | γ volume |
| --- | --- | --- | --- | --- | --- | --- |
| 4 | 3.14 | Se 56% | 0.39 | 1.85 | 1.23 | 1.16 |
| 5 | 3.64 | O 68% | −0.11 | 1.75 | 1.48 | 1.04 |
| 6 | 3.90 | Se 67% | 1.35 | 0.44 | 1.41 | 1.07 |
| 7 | 3.99 | Se 50% | 0.82 | −0.07 | 1.38 | 0.71 |
| 8 | 4.61 | Se 60% | 0.36 | 0.10 | 1.24 | 0.56 |
| 9 | 5.03 | Se 48% | 0.91 | 1.99 | 0.95 | 1.28 |
| 10 | 5.23 | Se 52% | 0.30 | 0.08 | 1.02 | 0.47 |
| 11 | 5.66 | O 75% | 0.70 | 0.47 | 0.40 | 0.53 |
| 12 | 5.88 | O 55% | 1.15 | 1.25 | 1.28 | 1.23 |
| 13 | 6.40 | O 76% | 0.62 | 0.54 | 1.07 | 0.74 |
| 14 | 6.69 | O 76% | 0.80 | 0.53 | 0.57 | 0.63 |
| 15 | 7.01 | O 83% | 0.58 | 1.64 | 0.63 | 0.95 |
| 16 | 7.63 | O 64% | 0.62 | 0.25 | 0.32 | 0.40 |
| 17 | 8.54 | O 75% | 0.73 | 0.37 | 0.47 | 0.52 |
| 18 | 8.82 | O 55% | 0.60 | 2.88 | 0.32 | 1.27 |
| 19 | 9.01 | O 70% | 0.46 | 0.57 | −0.02 | 0.34 |
| 20 | 9.67 | O 65% | 0.85 | 0.99 | 0.47 | 0.77 |
| 21 | 10.23 | O 73% | 0.26 | 0.98 | 0.31 | 0.52 |
| 22 | 10.66 | O 72% | 0.30 | 0.31 | 0.32 | 0.31 |
| 23 | 11.65 | O 77% | 0.74 | 0.45 | 0.17 | 0.45 |
| 24 | 11.74 | O 84% | 0.63 | 0.47 | 0.38 | 0.49 |
| 25 | 11.94 | O 71% | 0.23 | 0.19 | 0.34 | 0.26 |
| 26 | 12.83 | O 80% | 0.79 | 0.14 | 0.26 | 0.40 |
| 27 | 13.44 | O 79% | 0.55 | 1.21 | 0.51 | 0.76 |
| 28 | 13.77 | O 67% | 0.63 | 0.53 | 0.27 | 0.48 |
| 29 | 13.92 | O 66% | 0.74 | 0.42 | 0.36 | 0.51 |
| 30 | 14.64 | O 73% | 0.51 | 0.13 | 0.71 | 0.45 |
| 31 | 14.90 | O 71% | 0.41 | 0.19 | 0.57 | 0.39 |
| 32 | 15.44 | O 66% | 0.94 | 0.91 | 0.61 | 0.82 |
| 33 | 17.56 | O 68% | 0.96 | 0.18 | 1.90 | 1.01 |
| 34 | 19.18 | O 47% | 0.74 | 0.25 | 0.55 | 0.52 |
| 35 | 19.51 | O 65% | 1.18 | 0.24 | 0.66 | 0.69 |
| 36 | 20.13 | Be 53% | 0.71 | 0.60 | 0.35 | 0.55 |
| 37 | 21.35 | O 77% | 0.37 | 0.36 | 0.17 | 0.30 |
| 38 | 21.74 | O 63% | 0.74 | 0.25 | 0.42 | 0.47 |
| 39 | 21.89 | O 52% | 0.95 | 0.37 | 0.33 | 0.55 |
| 40 | 22.51 | Be 61% | 1.03 | 0.62 | 0.30 | 0.65 |
| 41 | 22.91 | Be 48% | 0.61 | 0.50 | 0.83 | 0.64 |
| 42 | 23.02 | O 63% | 0.39 | 0.21 | 0.23 | 0.27 |
| 43 | 23.91 | O 72% | 0.33 | 0.38 | 0.28 | 0.33 |
| 44 | 24.87 | O 78% | 0.39 | 0.84 | 0.21 | 0.48 |
| 45 | 26.52 | O 73% | 0.40 | 0.10 | 0.07 | 0.19 |
| 46 | 27.50 | O 82% | 0.27 | 0.05 | 0.18 | 0.17 |
| 47 | 29.13 | O 79% | 0.54 | 0.28 | 0.36 | 0.39 |
| 48 | 29.67 | O 81% | 0.55 | 0.44 | 0.30 | 0.43 |

Over the whole mesh, with the branches numbered by frequency at each wave vector:

| Branch | Range (THz) | Mean γ | Its standard deviation | Heat capacity at 300 K (k) | Mostly |
| --- | --- | --- | --- | --- | --- |
| 1 | 0.18 to 2.37 | 0.62 | 0.47 | 0.993 | Se 56% |
| 2 | 0.33 to 2.69 | 0.94 | 0.41 | 0.990 | Se 53% |
| 3 | 0.67 to 3.20 | 1.21 | 0.53 | 0.984 | Se 53% |
| 4 | 2.64 to 3.53 | 1.04 | 0.31 | 0.978 | Se 53% |
| 5 | 3.28 to 3.81 | 0.99 | 0.21 | 0.973 | Se 54% |
| 6 | 3.61 to 4.27 | 0.95 | 0.25 | 0.968 | Se 54% |
| 7 | 3.92 to 4.55 | 0.89 | 0.19 | 0.963 | O 49% |
| 8 | 4.18 to 5.03 | 0.93 | 0.22 | 0.957 | O 48% |
| 9 | 4.67 to 5.28 | 0.96 | 0.30 | 0.950 | O 49% |
| 10 | 5.01 to 5.53 | 1.05 | 0.33 | 0.942 | O 49% |
| 11 | 5.46 to 5.92 | 0.71 | 0.16 | 0.934 | O 60% |
| 12 | 5.86 to 6.39 | 0.64 | 0.23 | 0.925 | O 68% |
| 13 | 6.20 to 6.72 | 0.72 | 0.18 | 0.916 | O 69% |
| 14 | 6.31 to 7.09 | 0.65 | 0.12 | 0.909 | O 71% |
| 15 | 6.76 to 7.39 | 0.66 | 0.12 | 0.900 | O 70% |
| 16 | 7.43 to 8.07 | 0.62 | 0.13 | 0.882 | O 66% |
| 17 | 8.11 to 8.62 | 0.51 | 0.18 | 0.864 | O 73% |
| 18 | 8.41 to 8.99 | 0.73 | 0.22 | 0.852 | O 67% |
| 19 | 8.87 to 9.58 | 0.49 | 0.16 | 0.839 | O 71% |
| 20 | 9.14 to 10.10 | 0.48 | 0.16 | 0.822 | O 69% |
| 21 | 9.93 to 10.62 | 0.47 | 0.14 | 0.806 | O 70% |
| 22 | 10.27 to 11.02 | 0.36 | 0.07 | 0.791 | O 70% |
| 23 | 11.07 to 11.76 | 0.28 | 0.05 | 0.762 | O 74% |
| 24 | 11.65 to 12.03 | 0.43 | 0.05 | 0.747 | O 79% |
| 25 | 11.94 to 12.59 | 0.45 | 0.07 | 0.733 | O 79% |
| 26 | 12.23 to 12.99 | 0.51 | 0.09 | 0.717 | O 82% |
| 27 | 12.70 to 13.62 | 0.62 | 0.08 | 0.701 | O 79% |
| 28 | 13.28 to 13.98 | 0.56 | 0.08 | 0.683 | O 75% |
| 29 | 13.95 to 14.31 | 0.66 | 0.10 | 0.664 | O 65% |
| 30 | 14.62 to 14.94 | 0.52 | 0.05 | 0.640 | O 71% |
| 31 | 14.91 to 15.31 | 0.46 | 0.06 | 0.626 | O 67% |
| 32 | 15.40 to 16.44 | 0.70 | 0.15 | 0.600 | O 72% |
| 33 | 17.25 to 18.52 | 1.07 | 0.07 | 0.536 | O 63% |
| 34 | 19.13 to 19.43 | 0.60 | 0.13 | 0.479 | Be 53% |
| 35 | 19.52 to 20.19 | 0.56 | 0.20 | 0.457 | O 67% |
| 36 | 20.14 to 21.18 | 0.60 | 0.10 | 0.440 | O 50% |
| 37 | 21.17 to 21.50 | 0.30 | 0.04 | 0.410 | O 70% |
| 38 | 21.62 to 21.95 | 0.47 | 0.03 | 0.395 | O 65% |
| 39 | 21.89 to 22.52 | 0.54 | 0.05 | 0.383 | O 48% |
| 40 | 22.34 to 22.88 | 0.61 | 0.07 | 0.370 | Be 49% |
| 41 | 22.85 to 23.35 | 0.44 | 0.11 | 0.357 | O 55% |
| 42 | 23.11 to 24.17 | 0.37 | 0.05 | 0.339 | O 61% |
| 43 | 23.64 to 25.08 | 0.36 | 0.06 | 0.322 | O 67% |
| 44 | 24.90 to 26.48 | 0.35 | 0.06 | 0.286 | O 80% |
| 45 | 26.49 to 27.58 | 0.23 | 0.03 | 0.256 | O 75% |
| 46 | 27.52 to 28.58 | 0.21 | 0.03 | 0.234 | O 77% |
| 47 | 29.05 to 30.03 | 0.37 | 0.09 | 0.201 | O 79% |
| 48 | 29.68 to 31.57 | 0.47 | 0.06 | 0.184 | O 75% |

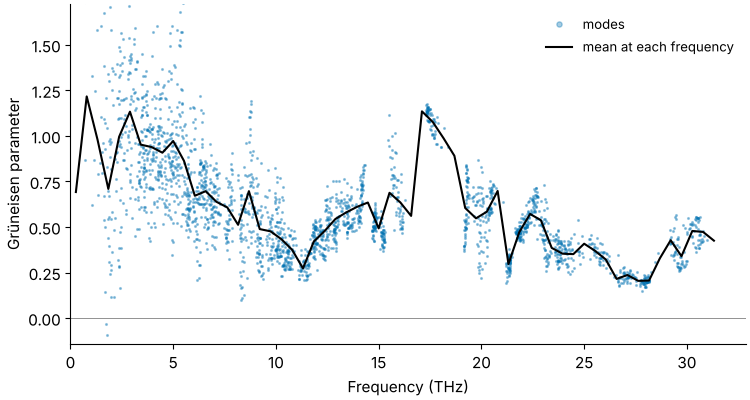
The volume Grüneisen parameters of 2,500 modes of S2 picked at random from the mesh, of which 21 lie outside the plot. A positive one softens as the crystal swells. Modes with a negative one hold 0.3% of the heat capacity at 300 K.

#### Expansion to first order

Warming at a fixed cell builds up a thermal pressure, positive in compression, whose slope with temperature is Σ c·γᵢ/V over the modes, where c is a mode's heat capacity. Letting the cell yield turns that into α = S·Σ c·γ/V. At 300 K, Cv = 2.0414 k per atom and V = 12.036 Å³ per atom, so Cv/V = 2.3416 MPa/K.

| Direction | γ, weighted by heat capacity | Thermal pressure's slope (MPa/K) | α (10⁻⁶/K) |
| --- | --- | --- | --- |
| xx | 0.628 | 1.472 | 5.72 |
| yy | 0.643 | 1.505 | 7.01 |
| zz | 0.737 | 1.727 | 14.96 |
| yz | 0.107 | 0.251 | −5.38 |
| xz | 0.025 | 0.059 | 2.94 |
| xy | −0.053 | −0.124 | −2.09 |

The first three add up to a volume coefficient of 27.7×10⁻⁶/K, and the shears are engineering strains. The tensor's principal values are 5.1, 6.5, 16.1×10⁻⁶/K. Zero-point motion alone swells the static cell by 0.92% in volume. The heat capacity at constant pressure adds T·V·α·C·α, which is 0.0115 k per atom at 300 K.

| T (K) | γ = αBV/Cv | α along a (10⁻⁶/K) | along b | along c | α volume | Volume over the static one (%) | Cp (J/(K mol of atoms)) |
| --- | --- | --- | --- | --- | --- | --- | --- |
| 30 | 1.095 | −0.18 | 0.29 | 2.60 | 2.50 | 0.925 | 0.893 |
| 40 | 1.041 | −0.09 | 0.54 | 4.09 | 4.38 | 0.929 | 1.645 |
| 50 | 0.991 | 0.08 | 0.87 | 5.40 | 6.28 | 0.934 | 2.476 |
| 75 | 0.894 | 0.66 | 1.84 | 7.94 | 10.49 | 0.955 | 4.591 |
| 100 | 0.825 | 1.28 | 2.82 | 9.74 | 13.86 | 0.986 | 6.576 |
| 125 | 0.775 | 1.91 | 3.66 | 11.10 | 16.61 | 1.024 | 8.389 |
| 150 | 0.739 | 2.55 | 4.36 | 12.17 | 18.94 | 1.068 | 10.037 |
| 200 | 0.691 | 3.77 | 5.39 | 13.75 | 22.70 | 1.173 | 12.891 |
| 250 | 0.659 | 4.84 | 6.09 | 14.82 | 25.54 | 1.294 | 15.214 |
| 300 | 0.638 | 5.72 | 6.60 | 15.55 | 27.69 | 1.427 | 17.068 |
| 350 | 0.623 | 6.42 | 6.97 | 16.08 | 29.32 | 1.570 | 18.531 |
| 400 | 0.612 | 6.97 | 7.25 | 16.46 | 30.56 | 1.720 | 19.683 |
| 450 | 0.604 | 7.40 | 7.46 | 16.74 | 31.51 | 1.875 | 20.595 |
| 500 | 0.597 | 7.74 | 7.63 | 16.95 | 32.26 | 2.035 | 21.323 |
| 600 | 0.589 | 8.22 | 7.87 | 17.25 | 33.32 | 2.363 | 22.391 |
| 700 | 0.584 | 8.55 | 8.02 | 17.44 | 34.02 | 2.700 | 23.122 |
| 800 | 0.580 | 8.77 | 8.13 | 17.57 | 34.50 | 3.043 | 23.645 |
| 900 | 0.578 | 8.93 | 8.21 | 17.66 | 34.84 | 3.389 | 24.035 |
| 1000 | 0.576 | 9.05 | 8.27 | 17.72 | 35.09 | 3.739 | 24.338 |

Under 30 K the mesh is too coarse for the few modes that count.

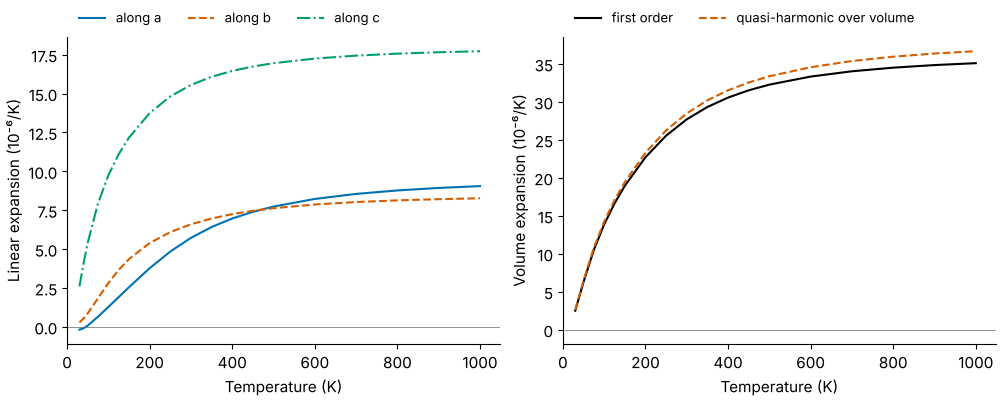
The coefficients of thermal expansion of S2, along the conventional cell's axes to first order (left) and of its volume (right). The quasi-harmonic curve ends where its least free energy leaves the volumes in the fit, or at 1,000 K.

#### The quasi-harmonic approximation over volume

At each of these volumes the cell's shape and the atoms were relaxed in the static potential, and the phonons were calculated again. Energies are in meV per atom, the static one being measured from the static minimum.

| Change (%) | Volume (Å³/atom) | Static energy | Static pressure (GPa) | Lowest mode (THz) | Mean (THz) | Phonons' free energy at 0 K | 300 K | 600 K | 900 K | In the fit |
| --- | --- | --- | --- | --- | --- | --- | --- | --- | --- | --- |
| −3.5 | 11.615 | 2.71 | 2.159 | 0.21 | 13.660 | 84.74 | 61.91 | −11.84 | −120.55 | yes |
| −2.0 | 11.795 | 0.85 | 1.164 | 0.19 | 13.557 | 84.10 | 60.93 | −13.46 | −122.88 | yes |
| −1.0 | 11.916 | 0.21 | 0.561 | 0.19 | 13.491 | 83.69 | 60.29 | −14.52 | −124.39 | yes |
| 0.0 | 12.036 | 0.00 | 0.000 | 0.18 | 13.430 | 83.31 | 59.71 | −15.47 | −125.77 | yes |
| 1.0 | 12.156 | 0.20 | −0.519 | 0.18 | 13.371 | 82.95 | 59.15 | −16.41 | −127.10 | yes |
| 2.0 | 12.277 | 0.77 | −1.000 | 0.19 | 13.315 | 82.60 | 58.60 | −17.31 | −128.41 | yes |
| 3.5 | 12.457 | 2.27 | −1.655 | 0.16 | 13.233 | 82.09 | 57.81 | −18.64 | −130.31 | yes |
| 5.0 | 12.638 | 4.47 | −2.236 | 0.13 | 13.157 | 81.62 | 57.05 | −19.90 | −132.12 | yes |
| 7.0 | 12.879 | 8.35 | −2.912 | 0.16 | 13.061 | 81.02 | 56.09 | −21.52 | −134.45 | yes |
| 9.5 | 13.179 | 14.50 | −3.605 | 0.11 | 12.952 | 80.35 | 54.95 | −23.47 | −137.28 | yes |

The static energy is fitted by a third-order Birch–Murnaghan curve, which gives the calculated pressures within 0.01 GPa, and the phonons' free energy by a parabola, which misses it at 300 K by at most 0.033 meV per atom. Their sum F is least at the equilibrium volume. There B = V·∂²F/∂V², α = (∂s/∂V)/B with s the entropy, and Cp = Cv + T·V·B·α².

| T (K) | Volume (Å³/atom) | B (GPa) | α volume (10⁻⁶/K) | The same to first order | Cp (J/(K mol of atoms)) |
| --- | --- | --- | --- | --- | --- |
| 0 | 12.1483 | 52.5 | 0.0 | 0.0 | 0.000 |
| 50 | 12.1495 | 52.5 | 6.5 | 6.3 | 2.508 |
| 75 | 12.1522 | 52.4 | 10.8 | 10.5 | 4.630 |
| 100 | 12.1561 | 52.3 | 14.2 | 13.9 | 6.620 |
| 125 | 12.1608 | 52.2 | 17.0 | 16.6 | 8.437 |
| 150 | 12.1663 | 52.1 | 19.4 | 18.9 | 10.089 |
| 200 | 12.1796 | 51.8 | 23.3 | 22.7 | 12.949 |
| 250 | 12.1944 | 51.6 | 26.2 | 25.5 | 15.273 |
| 300 | 12.2113 | 51.2 | 28.5 | 27.7 | 17.126 |
| 350 | 12.2293 | 50.9 | 30.2 | 29.3 | 18.586 |
| 400 | 12.2480 | 50.6 | 31.5 | 30.6 | 19.734 |
| 450 | 12.2676 | 50.3 | 32.5 | 31.5 | 20.641 |
| 500 | 12.2879 | 50.0 | 33.4 | 32.3 | 21.364 |
| 600 | 12.3298 | 49.3 | 34.6 | 33.3 | 22.423 |
| 700 | 12.3732 | 48.7 | 35.4 | 34.0 | 23.143 |
| 800 | 12.4174 | 48.1 | 35.9 | 34.5 | 23.656 |
| 900 | 12.4624 | 47.5 | 36.4 | 34.8 | 24.037 |
| 1000 | 12.5078 | 46.9 | 36.7 | 35.1 | 24.329 |

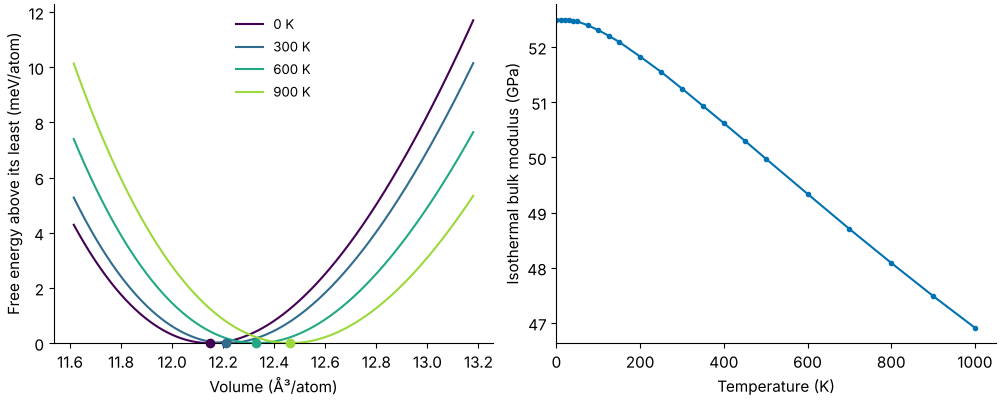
The fitted quasi-harmonic free energy of S2 against volume, each curve measured from its own lowest value, with a dot on each minimum that lies inside the range (left). The bulk modulus is the curvature at the minimum (right).

#### Error bars

The first-order calculation was repeated with a supercell of 1456 atoms, a mesh of 8×8×6 and strains of ±1.0%. Its lowest mode is 0.17i THz. At 300 K the two runs give the following.

| Run | α along a (10⁻⁶/K) | along b | along c | α volume | γ = αBV/Cv | Static B (GPa) | Cp (J/(K mol of atoms)) | Entropy (J/(K mol of atoms)) |
| --- | --- | --- | --- | --- | --- | --- | --- | --- |
| Main | 5.72 | 6.60 | 15.55 | 27.69 | 0.64 | 53.93 | 17.07 | 16.81 |
| Repeated | 5.60 | 7.26 | 15.15 | 27.94 | 0.64 | 53.97 | 17.07 | 16.81 |

The fit over volume was repeated without an outer volume.

| Fit | B (GPa) | α volume (10⁻⁶/K) |
| --- | --- | --- |
| All volumes | 51.25 | 28.48 |
| Without the smallest | 51.06 | 28.21 |
| Without the largest | 51.59 | 28.20 |

The potential was tested against r²SCAN+rVV10 in a cell of 16 atoms of S2, at rest and with every atom moved at random by about 0.06 Å along each axis, one way and then the opposite way. The part of the forces that changes sign is harmonic, and the part that keeps its sign is anharmonic.

| Part | DFT's rms force (eV/Å) | The potential's over DFT's, by least squares | Rms miss |
| --- | --- | --- | --- |
| Harmonic | 1.6437 | 1.00 | 3% |
| Anharmonic | 0.6144 | 0.98 | 3% |

Scaling each set of constants to match DFT gives a further row. The expansion goes as the cubic constants over the square of the harmonic ones, γ as their plain ratio, B as the harmonic ones, and the entropy as −1.5R times their logarithm.

| Value | Source | Arithmetic | Change |
| --- | --- | --- | --- |
| Volume expansion, first order (10⁻⁶/K) | supercell, mesh and strain | 27.94 − 27.69 | 0.25 |
| Volume expansion, first order (10⁻⁶/K) | the two theories | 28.48 − 27.69 | 0.79 |
| Volume expansion, first order (10⁻⁶/K) | the potential against DFT | 27.69 × (1.00²/0.98 − 1) | 0.57 |
| Volume expansion, quasi-harmonic over volume (10⁻⁶/K) | the two theories | 27.69 − 28.48 | −0.79 |
| Volume expansion, quasi-harmonic over volume (10⁻⁶/K) | the fit's range | 28.20 − 28.48 | −0.28 |
| Volume expansion, quasi-harmonic over volume (10⁻⁶/K) | the potential against DFT | 28.48 × (1.00²/0.98 − 1) | 0.58 |
| Grüneisen parameter, αBV/Cv | supercell, mesh and strain | 0.64 − 0.64 | 0.00 |
| Grüneisen parameter, αBV/Cv | the two theories | 0.79 × 0.0230, which is BV/Cv in 10⁶ K | 0.02 |
| Grüneisen parameter, αBV/Cv | the potential against DFT | 0.64 × (1.00/0.98 − 1) | 0.01 |
| Cp (J/(K mol of atoms)) | supercell, mesh and strain | 17.07 − 17.07 | 0.00 |
| Cp (J/(K mol of atoms)) | the expansion's bar | 2 × 1.01/27.69 × 0.10, which is Cp − Cv | 0.01 |
| Vibrational entropy (J/(K mol of atoms)) | supercell, mesh and strain | 16.81 − 16.81 | 0.00 |
| Vibrational entropy (J/(K mol of atoms)) | the potential against DFT | 1.5R × ln 1.00 | 0.00 |
| Static bulk modulus (GPa) | supercell, mesh and strain | 53.97 − 53.93 | 0.04 |
| Static bulk modulus (GPa) | the potential against DFT | 53.93 × (1/1.00 − 1) | 0.00 |
| Bulk modulus, quasi-harmonic over volume (GPa) | the fit's range | 51.59 − 51.25 | 0.34 |
| Bulk modulus, quasi-harmonic over volume (GPa) | the potential against DFT | 51.25 × (1/1.00 − 1) | 0.00 |

A value's bar is the root of the sum of the squares of its changes, and at least one in the last place that is printed.

### The polymorph's values

| At 300 K | Value | Error bar | The bar covers |
| --- | --- | --- | --- |
| Volume expansion, first order (10⁻⁶/K) | 27.7 | ±1.0 | supercell, mesh and strain; the two theories; the potential against DFT |
| Volume expansion, quasi-harmonic over volume (10⁻⁶/K) | 28.5 | ±1.0 | the two theories; the fit's range; the potential against DFT |
| Grüneisen parameter, αBV/Cv | 0.64 | ±0.02 | supercell, mesh and strain; the two theories; the potential against DFT |
| Cp (J/(K mol of atoms)) | 17.07 | ±0.01 | supercell, mesh and strain; the expansion's bar |
| Vibrational entropy (J/(K mol of atoms)) | 16.81 | ±0.01 | supercell, mesh and strain; the potential against DFT |
| Static bulk modulus (GPa) | 53.9 | ±0.1 | supercell, mesh and strain; the potential against DFT |
| Bulk modulus, quasi-harmonic over volume (GPa) | 51.2 | ±0.3 | the fit's range; the potential against DFT |
| Cp (J/(g K)) | 0.590 | ±0.001 | supercell, mesh and strain; the expansion's bar |
| Debye temperature of the hot limit, from the mean square frequency (K) | 975 | not calculated | nothing |

The linear expansion of S2 at 300 K, to first order and in 10⁻⁶/K, is:

| Run | Along a | Along b | Along c | Least principal value | Middle | Greatest |
| --- | --- | --- | --- | --- | --- | --- |
| Main | 5.7 | 6.6 | 15.6 | 5.1 | 6.5 | 16.1 |
| Repeated with other settings | 5.6 | 7.3 | 15.1 | 5.1 | 7.2 | 15.6 |

No bar covers anharmonicity beyond the quasi-harmonic level or the functional's error. The test against DFT enters only as overall ratios of the forces in a fixed cell, and strains nothing, so the potential's error can be far over these bars, most of all in the bulk modulus. No separate long-range electric term is added to the phonons, so the splitting of longitudinal from transverse optical modes is missing at Γ and rough near it. Values above room temperature assume that the phase survives.

## Thermal conductivity of the lattice of polymorph S2

The phonons here are calculated in the learned interatomic potential that was used for the structure search.

Phonons carry heat in two ways. Each mode travels as a particle until it is scattered, which gives κ = Σ c·v·v·τ/V from its heat capacity c, group velocity v and lifetime τ. Where branches lie closer together than their widths, heat also passes between them like a wave. That second part, the coherence, comes from the terms of the Green–Kubo formula that join two different branches at one wave vector, each weighted by a Lorentzian of their difference in frequency with the sum of their widths. It is negligible in simple crystals, but its share grows with temperature, and it can dominate in large or soft cells. Both need the modes' widths, and so the cubic part of the energy.

### Polymorph S2

The structure (16 atoms in the primitive cell) is at rest in the potential, and its harmonic constants come from a supercell of 3200 atoms.

#### How anharmonic it is

Six supercells were drawn at each temperature from the harmonic phonons' own distribution of displacements, with zero-point motion and without modes under 0.3 THz. The measure is the rms of the force that the harmonic constants miss, over the rms of the whole force. The test's supercell is smaller than the phonons', and has harmonic constants of its own. Perturbation theory is taken here to be rough where that passes 0.4.

| T (K) | All atoms | Be | O | Ti | Se |
| --- | --- | --- | --- | --- | --- |
| 100 | 0.198 | 0.260 | 0.190 | 0.171 | 0.195 |
| 300 | 0.230 | 0.298 | 0.225 | 0.214 | 0.219 |
| 600 | 0.294 | 0.355 | 0.292 | 0.287 | 0.275 |

#### Third-order force constants

Each atom of the primitive cell was moved by ±0.03 Å along each axis, together with each atom within 5.16 Å of it, in a supercell of 144 atoms. That took 28,296 supercells. From the force F on a third atom, Φ = −[F(+,+) − F(+,−) − F(−,+) + F(−,−)]/(4h²), where h is the step. The constants were kept for the 19,020 ordered sets of three atoms, the first in the primitive cell, that all lie within that range of one another. They should not depend on the order of the three, and averaging over the orders changed them by 0.29%. They should also sum to zero over any one atom, since moving the whole crystal costs nothing. The cut-off breaks that rule slightly, and restoring it changed them by 0.87%.

#### Widths

A mode decays into two others, or merges with one, at a rate given by the golden rule, and its width is that rate over 2π. The sum runs over a mesh of 441 wave vectors, of which 221 are distinct, with tetrahedra for the conservation of energy. Natural isotopes add a width that doesn't depend on temperature. Widths here are full widths in THz, and a lifetime is τ = 1/(2π × width). These are the optical modes at Γ. The rule fails for a mode that is wider than its frequency, and overstates the isotopes' width in a flat branch. No separate long-range electric term is added to the phonons, so the splitting of longitudinal from transverse optical modes is missing at Γ and rough near it.

| Mode | THz | Width at 100 K | 300 K | 600 K | From isotopes | Lifetime at 300 K (ps) |
| --- | --- | --- | --- | --- | --- | --- |
| 4 | 3.14 | 0.0110 | 0.0459 | 0.0976 | 0.0008 | 3.41 |
| 5 | 3.64 | 0.0185 | 0.0745 | 0.1579 | 0.0008 | 2.11 |
| 6 | 3.90 | 0.0104 | 0.0419 | 0.0890 | 0.0027 | 3.57 |
| 7 | 3.99 | 0.0171 | 0.0710 | 0.1509 | 0.0009 | 2.21 |
| 8 | 4.61 | 0.0118 | 0.0487 | 0.1057 | 0.0026 | 3.10 |
| 9 | 5.03 | 0.0169 | 0.0699 | 0.1513 | 0.0010 | 2.24 |
| 10 | 5.23 | 0.0208 | 0.0821 | 0.1761 | 0.0021 | 1.89 |
| 11 | 5.66 | 0.0179 | 0.0666 | 0.1413 | 0.0015 | 2.34 |
| 12 | 5.88 | 0.0327 | 0.1280 | 0.2710 | 0.0001 | 1.24 |
| 13 | 6.40 | 0.0326 | 0.1276 | 0.2726 | 0.0018 | 1.23 |
| 14 | 6.69 | 0.0289 | 0.1159 | 0.2515 | 0.0006 | 1.37 |
| 15 | 7.01 | 0.0360 | 0.1362 | 0.2905 | 0.0020 | 1.15 |
| 16 | 7.63 | 0.0221 | 0.0793 | 0.1708 | 0.0021 | 1.96 |
| 17 | 8.54 | 0.0307 | 0.1097 | 0.2365 | 0.0010 | 1.44 |
| 18 | 8.82 | 0.0767 | 0.2803 | 0.5963 | 0.0051 | 0.558 |
| 19 | 9.01 | 0.0353 | 0.1229 | 0.2630 | 0.0014 | 1.28 |
| 20 | 9.67 | 0.0516 | 0.1735 | 0.3674 | 0.0022 | 0.906 |
| 21 | 10.23 | 0.0686 | 0.2040 | 0.4292 | 0.0030 | 0.769 |
| 22 | 10.66 | 0.0328 | 0.1085 | 0.2356 | 0.0030 | 1.43 |
| 23 | 11.65 | 0.0383 | 0.1116 | 0.2334 | 0.0017 | 1.40 |
| 24 | 11.74 | 0.0480 | 0.1430 | 0.3013 | 0.0003 | 1.11 |
| 25 | 11.94 | 0.0681 | 0.1835 | 0.3886 | 0.0031 | 0.853 |
| 26 | 12.83 | 0.0512 | 0.1489 | 0.3163 | 0.0035 | 1.04 |
| 27 | 13.44 | 0.1243 | 0.2980 | 0.5998 | 0.0037 | 0.527 |
| 28 | 13.77 | 0.0957 | 0.2416 | 0.4934 | 0.0023 | 0.653 |
| 29 | 13.92 | 0.0686 | 0.2163 | 0.4605 | 0.0014 | 0.731 |
| 30 | 14.64 | 0.0905 | 0.2373 | 0.5076 | 0.0006 | 0.669 |
| 31 | 14.90 | 0.0639 | 0.1766 | 0.3725 | 0.0016 | 0.893 |
| 32 | 15.44 | 0.1130 | 0.3241 | 0.6824 | 0.0009 | 0.490 |
| 33 | 17.56 | 0.1695 | 0.4192 | 0.8474 | 0.0044 | 0.376 |
| 34 | 19.18 | 0.1462 | 0.3422 | 0.6925 | 0.0050 | 0.458 |
| 35 | 19.51 | 0.1571 | 0.3614 | 0.7131 | 0.0000 | 0.440 |
| 36 | 20.13 | 0.1605 | 0.3129 | 0.5950 | 0.0008 | 0.507 |
| 37 | 21.35 | 0.0968 | 0.1825 | 0.3425 | 0.0600 | 0.656 |
| 38 | 21.74 | 0.0941 | 0.2024 | 0.3946 | 0.0202 | 0.715 |
| 39 | 21.89 | 0.0969 | 0.2072 | 0.4073 | 0.0071 | 0.743 |
| 40 | 22.51 | 0.1289 | 0.2393 | 0.4481 | 0.0014 | 0.661 |
| 41 | 22.91 | 0.1054 | 0.2405 | 0.4779 | 0.0013 | 0.658 |
| 42 | 23.02 | 0.1250 | 0.2142 | 0.3889 | 0.0096 | 0.711 |
| 43 | 23.91 | 0.1557 | 0.2639 | 0.4766 | 0.0059 | 0.590 |
| 44 | 24.87 | 0.1356 | 0.2422 | 0.4441 | 0.0015 | 0.653 |
| 45 | 26.52 | 0.1882 | 0.2991 | 0.5214 | 0.0004 | 0.531 |
| 46 | 27.50 | 0.2380 | 0.3573 | 0.6096 | 0.0025 | 0.442 |
| 47 | 29.13 | 0.2397 | 0.3398 | 0.5662 | 0.0070 | 0.459 |
| 48 | 29.67 | 0.2078 | 0.2979 | 0.4961 | 0.0156 | 0.508 |

Over the whole mesh at 300 K, with the branches numbered by frequency and the means weighted by heat capacity:

| Branch | Mean THz | Heat capacity (kJ/(m³ K)) | Mean speed (km/s) | Mean width (THz) | Particle conductivity (mW/(m K)) |
| --- | --- | --- | --- | --- | --- |
| 1 | 1.76 | 71.0 | 1.529 | 0.0252 | 901.7 |
| 2 | 2.15 | 70.8 | 1.568 | 0.0260 | 976.5 |
| 3 | 2.70 | 70.4 | 1.470 | 0.0319 | 829.4 |
| 4 | 3.21 | 70.1 | 0.925 | 0.0376 | 111.3 |
| 5 | 3.59 | 69.7 | 0.691 | 0.0440 | 55.9 |
| 6 | 3.91 | 69.4 | 0.678 | 0.0500 | 42.7 |
| 7 | 4.21 | 69.0 | 0.656 | 0.0568 | 34.2 |
| 8 | 4.53 | 68.6 | 0.774 | 0.0638 | 43.6 |
| 9 | 4.92 | 68.1 | 0.779 | 0.0721 | 37.0 |
| 10 | 5.29 | 67.6 | 0.783 | 0.0777 | 34.0 |
| 11 | 5.70 | 66.9 | 0.611 | 0.0777 | 20.6 |
| 12 | 6.08 | 66.3 | 0.620 | 0.0943 | 17.3 |
| 13 | 6.43 | 65.7 | 0.606 | 0.0996 | 15.8 |
| 14 | 6.73 | 65.2 | 0.661 | 0.1008 | 18.8 |
| 15 | 7.06 | 64.5 | 0.637 | 0.1055 | 17.8 |
| 16 | 7.73 | 63.2 | 0.637 | 0.1154 | 15.0 |
| 17 | 8.34 | 61.9 | 0.569 | 0.1296 | 9.8 |
| 18 | 8.75 | 61.1 | 0.611 | 0.1544 | 9.8 |
| 19 | 9.14 | 60.2 | 0.648 | 0.1353 | 11.7 |
| 20 | 9.68 | 58.9 | 0.904 | 0.1513 | 20.8 |
| 21 | 10.16 | 57.8 | 0.704 | 0.1621 | 13.1 |
| 22 | 10.61 | 56.7 | 0.759 | 0.1358 | 15.8 |
| 23 | 11.43 | 54.7 | 0.668 | 0.1139 | 14.2 |
| 24 | 11.88 | 53.5 | 0.448 | 0.1358 | 5.1 |
| 25 | 12.25 | 52.6 | 0.711 | 0.1647 | 10.4 |
| 26 | 12.69 | 51.4 | 0.640 | 0.2000 | 7.6 |
| 27 | 13.14 | 50.2 | 0.816 | 0.2288 | 9.1 |
| 28 | 13.62 | 49.0 | 0.676 | 0.2252 | 6.4 |
| 29 | 14.14 | 47.6 | 0.386 | 0.2928 | 1.7 |
| 30 | 14.79 | 45.9 | 0.353 | 0.2380 | 1.6 |
| 31 | 15.16 | 44.9 | 0.379 | 0.2357 | 1.8 |
| 32 | 15.86 | 43.0 | 0.896 | 0.3137 | 9.0 |
| 33 | 17.61 | 38.5 | 0.930 | 0.4378 | 6.0 |
| 34 | 19.26 | 34.3 | 0.317 | 0.3230 | 0.7 |
| 35 | 19.90 | 32.8 | 0.647 | 0.3378 | 2.6 |
| 36 | 20.42 | 31.5 | 0.812 | 0.2880 | 5.5 |
| 37 | 21.33 | 29.4 | 0.314 | 0.2282 | 0.9 |
| 38 | 21.81 | 28.4 | 0.290 | 0.2135 | 0.8 |
| 39 | 22.21 | 27.5 | 0.766 | 0.1889 | 5.8 |
| 40 | 22.64 | 26.5 | 0.616 | 0.2357 | 3.1 |
| 41 | 23.09 | 25.6 | 0.529 | 0.2194 | 2.2 |
| 42 | 23.71 | 24.3 | 0.878 | 0.2635 | 5.3 |
| 43 | 24.31 | 23.1 | 1.382 | 0.3074 | 10.3 |
| 44 | 25.71 | 20.5 | 1.382 | 0.3242 | 9.2 |
| 45 | 26.96 | 18.3 | 1.276 | 0.3459 | 7.5 |
| 46 | 27.95 | 16.8 | 0.896 | 0.3664 | 3.6 |
| 47 | 29.54 | 14.4 | 0.934 | 0.3688 | 2.2 |
| 48 | 30.48 | 13.2 | 1.538 | 0.3659 | 8.7 |

The heat capacity comes to 2.34 MJ/(m³ K), and the last column to 3.39 W/(m K). The mean mode moves at 0.77 km/s and has a width of 0.15 THz, against a mean spacing between branches of 31.57/48 = 0.66 THz. Weighted by the particle conductivity, the median speed is 2.98 km/s, the median lifetime 11 ps and the median mean free path 34 nm.

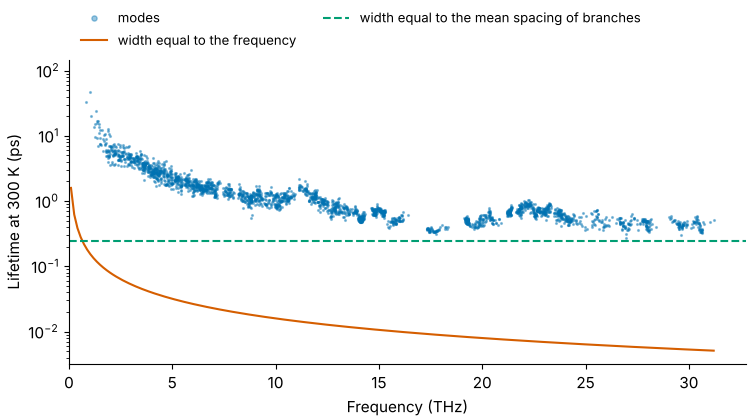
The lifetimes at 300 K of 2,500 modes of S2, picked at random from the mesh's distinct wave vectors. Modes below the dashed line overlap their neighbours, as do some above it where branches crowd. Below the solid line a mode would hardly oscillate, and none of those drawn lies there.

#### The conductivity

Conductivities are in W/(m K). x, y and z are the Cartesian axes in which the conventional cell's unit vectors are a = (1.000, 0.000, 0.000), b = (−0.180, −0.984, 0.000), c = (−0.063, 0.485, −0.872).

| T (K) | xx | yy | zz | yz | xz | xy | Mean as particles | Mean between branches | Mean in total | Width ÷ frequency, capped at 100%, mean by heat capacity |
| --- | --- | --- | --- | --- | --- | --- | --- | --- | --- | --- |
| 50 | 39.921 | 34.100 | 32.191 | 9.559 | −2.721 | −1.448 | 35.399 | 0.004 | 35.404 | 0.1% |
| 100 | 13.990 | 11.688 | 11.057 | 3.136 | −0.909 | −0.401 | 12.218 | 0.027 | 12.245 | 0.3% |
| 150 | 8.484 | 7.006 | 6.674 | 1.848 | −0.515 | −0.183 | 7.322 | 0.066 | 7.388 | 0.6% |
| 200 | 6.165 | 5.065 | 4.859 | 1.320 | −0.354 | −0.097 | 5.249 | 0.113 | 5.363 | 0.9% |
| 300 | 4.128 | 3.396 | 3.295 | 0.858 | −0.219 | −0.012 | 3.394 | 0.212 | 3.606 | 1.4% |
| 400 | 3.220 | 2.666 | 2.611 | 0.651 | −0.165 | 0.033 | 2.534 | 0.298 | 2.832 | 1.9% |
| 500 | 2.709 | 2.258 | 2.230 | 0.533 | −0.135 | 0.060 | 2.030 | 0.369 | 2.399 | 2.4% |
| 600 | 2.382 | 1.998 | 1.987 | 0.457 | −0.117 | 0.077 | 1.696 | 0.426 | 2.122 | 2.9% |
| 750 | 2.068 | 1.746 | 1.754 | 0.384 | −0.100 | 0.093 | 1.362 | 0.494 | 1.856 | 3.6% |
| 900 | 1.868 | 1.586 | 1.606 | 0.336 | −0.089 | 0.104 | 1.138 | 0.548 | 1.686 | 4.3% |

At 300 K the principal values are 2.47, 4.01 and 4.34, and the terms between branches give 6% of the mean. From 300 to 600 K the mean goes as T to the power −0.76, where particles with a classical heat capacity would give −1. The value at 50 K hangs on few modes, and is the least sure.

With the heat capacity C, the mean conductivity gives the diffusivity κ/C, which sets how fast a change of temperature spreads, and the effusivity √(κC), which sets how much heat a surface takes up.

| T (K) | κ (W/(m K)) | C (MJ/(m³ K)) | Diffusivity (mm²/s) | Effusivity (W √s/(m² K)) |
| --- | --- | --- | --- | --- |
| 100 | 12.2 | 0.906 | 13.5 | 3330 |
| 300 | 3.61 | 2.34 | 1.54 | 2910 |
| 600 | 2.12 | 3.05 | 0.696 | 2540 |

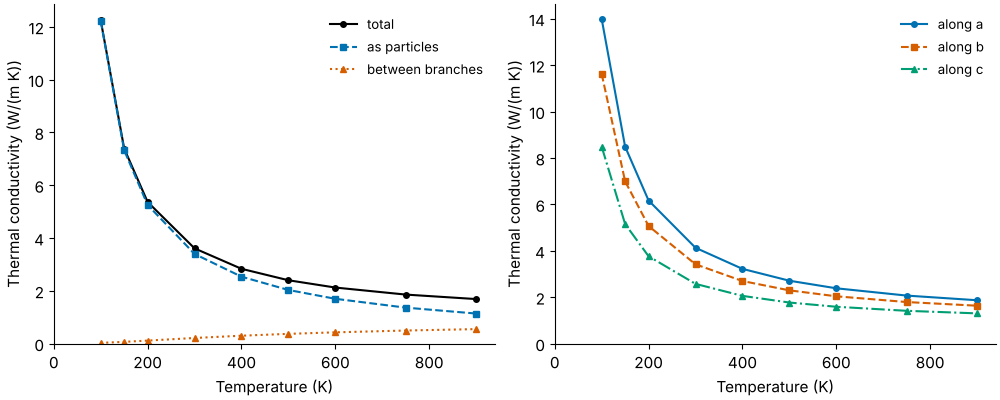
The lattice's thermal conductivity of S2, from the first run (on a mesh, with Lorentzian lines), as the mean over directions with its two parts (left), and in total along the conventional cell's axes (right).

#### Which phonons carry it

| Frequency (THz) | Particle conductivity at 300 K (mW/(m K)) |
| --- | --- |
| 0.00 to 1.57 | 1617.8 |
| 1.57 to 3.14 | 1143.6 |
| 3.14 to 4.72 | 228.0 |
| 4.72 to 6.29 | 115.7 |
| 6.29 to 7.86 | 63.9 |
| 7.86 to 9.43 | 35.4 |
| 9.43 to 11.01 | 48.2 |
| 11.01 to 12.58 | 32.5 |
| 12.58 to 14.15 | 21.5 |
| 14.15 to 15.72 | 5.3 |
| 15.72 to 17.29 | 7.8 |
| 17.29 to 18.87 | 6.0 |
| 18.87 to 20.44 | 5.8 |
| 20.44 to 22.01 | 5.2 |
| 22.01 to 23.58 | 12.6 |
| 23.58 to 25.16 | 14.2 |
| 25.16 to 26.73 | 11.2 |
| 26.73 to 28.30 | 7.9 |
| 28.30 to 29.87 | 2.7 |
| 29.87 to 31.44 | 8.8 |

| Mean free path up to (nm) | Share of the particle conductivity |
| --- | --- |
| 0.48 | 0.9% |
| 0.96 | 4.0% |
| 1.9 | 9.8% |
| 3.9 | 16.5% |
| 7.7 | 23.6% |
| 15 | 35.4% |
| 31 | 47.2% |
| 62 | 64.6% |
| 124 | 80.1% |

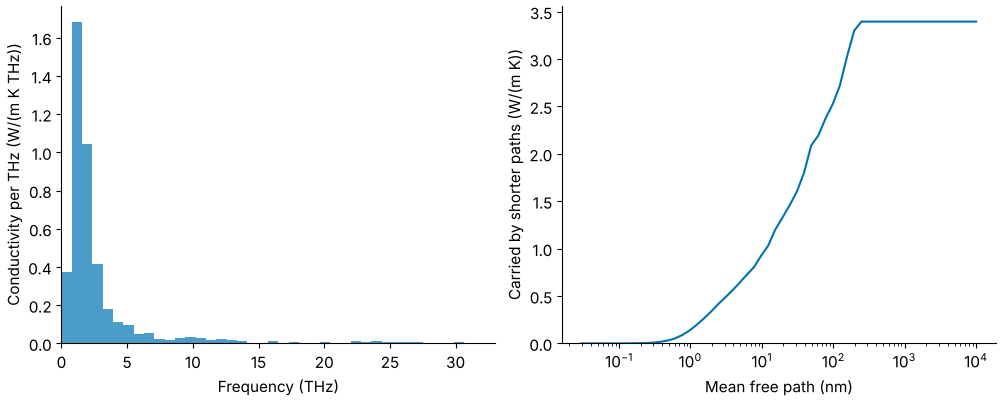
Which phonons of S2 carry the particle part of the conductivity at 300 K, by frequency (left) and accumulated over mean free path (right). Half of it comes from under 1.6 THz, and half from paths shorter than 34 nm.

Walls a distance L apart add a rate of about v/L to each mode. This is the mean conductivity with them, taking the terms between branches as unchanged, beside that of an isotopically pure crystal.

| T (K) | Large crystal | L = 10 nm | L = 30 nm | L = 100 nm | L = 1,000 nm | No isotopes |
| --- | --- | --- | --- | --- | --- | --- |
| 100 | 12.2 | 1.49 | 2.89 | 5.14 | 9.92 | 12.7 |
| 300 | 3.61 | 1.37 | 1.95 | 2.63 | 3.43 | 3.64 |
| 600 | 2.12 | 1.24 | 1.54 | 1.83 | 2.08 | 2.13 |

#### Convergence

At 300 K, as means over directions in W/(m K):

| Run | Wave vectors | Range of the constants (Å) | As particles | Between branches | Total |
| --- | --- | --- | --- | --- | --- |
| Main | 441 | 5.16 | 3.394 | 0.212 | 3.606 |
| Coarser mesh | 210 | 5.16 | 3.125 | 0.205 | 3.330 |
| Coarser mesh and shorter range | 210 | 4.23 | 3.569 | 0.200 | 3.769 |

The bar below also uses the test against r²SCAN+rVV10 that was made for the thermal expansion, in which the potential's harmonic forces were 1.00 times DFT's, and its anharmonic ones 0.98 times.

The runs' differences give an error bar on the mean at 300 K. Where the finer mesh gives more, what a mesh misses is taken to go as its spacing. The particle part goes as the harmonic constants to the power 3.5, over the square of the cubic ones, and the coherence roughly as the root of the harmonic ones. Scaling each set to match DFT's forces gives the last two rows.

| Source | Arithmetic | Change (W/(m K)) |
| --- | --- | --- |
| Mesh, carried on to an endless one | (3.606 − 3.330)/(∛(441/210) − 1) | 0.984 |
| Range of the constants | 3.769 − 3.330 | 0.439 |
| The potential against DFT, in the particle part | 3.394 × (0.98²/1.00^3.5 − 1) | −0.134 |
| The potential against DFT, in the coherence | 0.212 × (1/√1.00 − 1) | 0.000 |

The root of the sum of their squares is 1.086 W/(m K).

A finite mesh misses the longest sound waves, and relaxation times treat collisions that keep the crystal momentum as if they resisted the flow. Both tend to make the value too low, and leaving out four-phonon scattering and defects makes it too high.

### The polymorph's values

At 300 K the mean is 3.6 ± 1.1 W/(m K). That bar is the mean's alone, and covers the mesh and the range of the third-order constants, and the potential's difference from DFT. It doesn't cover the harmonic supercell's size, four-phonon scattering, the shift of frequencies with temperature or defects, which may matter more.

At 300 K S2 conducts 4.13, 3.42 and 2.57 W/(m K) along its conventional axes a, b and c. Half of its particle part comes from mean free paths under 34 nm, and grains of 30 nm would bring the mean down to 1.95 W/(m K).

No separate long-range electric term is added to the phonons, so the splitting of longitudinal from transverse optical modes is missing at Γ and rough near it. The values are for a perfect crystal, and assume that the phase survives at each temperature.



## Powder patterns and thermal motion of polymorph S2

DFT here is VASP in r²SCAN+rVV10.

The phonons here are calculated in the learned interatomic potential that was used for the structure search.

A powder pattern is how a laboratory would recognise the phase. The lines' places follow from the cell by Bragg's law, λ = 2d sin θ, and their strengths from the structure factor F = Σ f·exp(−2π² g·U·g)·exp(2πi g·r), summed over the atoms. Here g is the reciprocal vector of length 1/d, r an atom's place, U its tensor of mean square displacements, and f its scattering strength. For X-rays f starts at the atomic number and falls with sin θ/λ, and for neutrons it's a fixed length, which doesn't grow with the atomic number. Both come from standard tables for neutral, natural atoms. The wavelength is set to λ = 1.5406 Å (copper Kα₁) throughout.

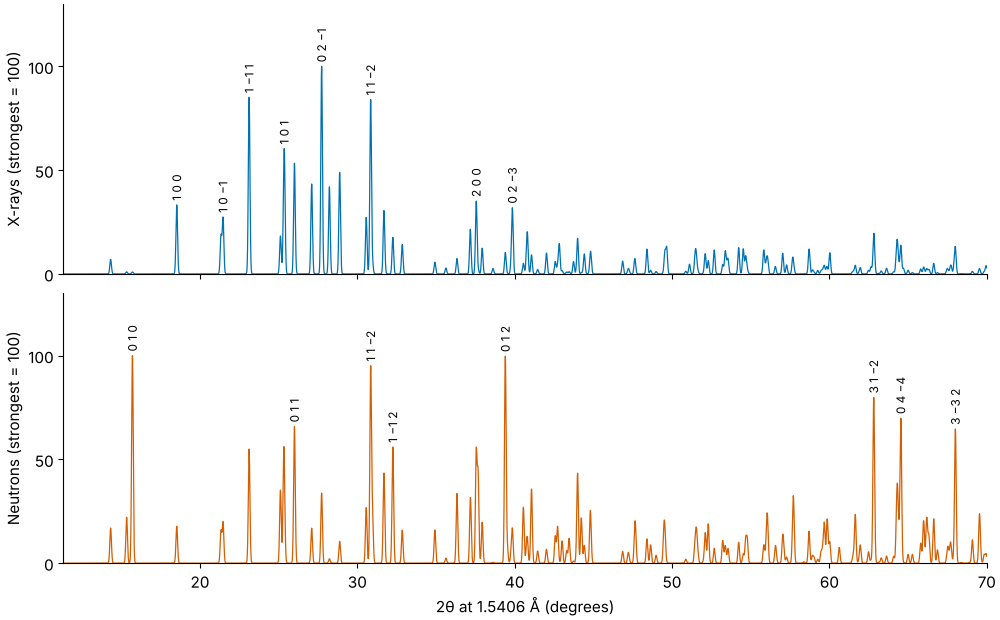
The calculated powder pattern of S2, for X-rays (top) and neutrons (bottom). Lines are given a full width of 0.12°, and some strong peaks are labelled, in the conventional cell of S2, by the reflection that adds the most at their top.

### Polymorph S2

DFT's static cell, in P1, has a = 4.912, b = 6.513 and c = 7.020 Å, with α = 117.5°, β = 93.7° and γ = 100.2°. The thermal strain comes from the learned potential's phonons in twelve strained cells. To first order it is the elastic compliance times Σ E·γ/V, where E is a mode's energy with its zero-point part, γ its Grüneisen tensor and V the volume. At 300 K that gives 0.45%, 0.33% and 0.63% along a, b and c. The cell then has a = 4.934, b = 6.535 and c = 7.064 Å, with α = 117.5°, β = 93.7° and γ = 100.2°, which is 1.4% larger in volume. The fractional coordinates are left as DFT's.

#### Thermal motion

An atom of mass m has U = Σ E·e·e*/(m·ω²), averaged over the mesh's wave vectors and summed over the branches, where E is a mode's energy with its zero-point part and e the atom's part of its eigenvector. These come from the learned potential's harmonic phonons, on a mesh of 12×10×10. A finite mesh misses a little of the longest waves' motion. At 300 K the distinct sites have the following, in Å², with B = 8π²U for the mean.

| Element and Wyckoff letter | x | y | z | Least U | Middle | Greatest | Mean U | B |
| --- | --- | --- | --- | --- | --- | --- | --- | --- |
| Be a | 0.6905 | 0.4981 | 0.7329 | 0.0063 | 0.0078 | 0.0089 | 0.0077 | 0.61 |
| Be a | 0.7583 | 0.3134 | 0.2845 | 0.0071 | 0.0079 | 0.0113 | 0.0088 | 0.69 |
| O a | 0.4027 | 0.5746 | 0.8407 | 0.0053 | 0.0067 | 0.0116 | 0.0079 | 0.62 |
| O a | 0.7136 | 0.5582 | 0.2927 | 0.0074 | 0.0089 | 0.0169 | 0.0111 | 0.87 |
| O a | 0.5739 | 0.2773 | 0.4679 | 0.0064 | 0.0069 | 0.0115 | 0.0083 | 0.65 |
| O a | 0.4310 | 0.8075 | 0.5928 | 0.0071 | 0.0088 | 0.0147 | 0.0102 | 0.80 |
| O a | 0.0886 | 0.3449 | 0.3573 | 0.0062 | 0.0089 | 0.0196 | 0.0116 | 0.91 |
| O a | 0.8910 | 0.7179 | 0.7158 | 0.0067 | 0.0071 | 0.0096 | 0.0078 | 0.62 |
| O a | 0.1771 | 0.9185 | 0.1393 | 0.0069 | 0.0091 | 0.0140 | 0.0100 | 0.79 |
| O a | 0.6553 | 0.0895 | 0.0521 | 0.0063 | 0.0097 | 0.0141 | 0.0100 | 0.79 |
| O a | 0.8738 | 0.3973 | 0.8452 | 0.0055 | 0.0094 | 0.0200 | 0.0116 | 0.92 |
| O a | 0.2276 | 0.1738 | 0.8663 | 0.0047 | 0.0134 | 0.0164 | 0.0115 | 0.91 |
| Ti a | 0.3462 | 0.9176 | 0.8897 | 0.0051 | 0.0062 | 0.0072 | 0.0062 | 0.49 |
| Se a | 0.1931 | 0.4597 | 0.9862 | 0.0046 | 0.0060 | 0.0070 | 0.0059 | 0.46 |
| Se a | 0.7643 | 0.8076 | 0.5366 | 0.0055 | 0.0078 | 0.0084 | 0.0072 | 0.57 |
| Se a | 0.2130 | 0.1441 | 0.4000 | 0.0050 | 0.0068 | 0.0102 | 0.0073 | 0.58 |

| T (K) | Mean U of Be | Mean U of O | Mean U of Ti | Mean U of Se |
| --- | --- | --- | --- | --- |
| 0 | 0.0038 | 0.0035 | 0.0016 | 0.0014 |
| 100 | 0.0047 | 0.0048 | 0.0026 | 0.0026 |
| 200 | 0.0063 | 0.0072 | 0.0043 | 0.0047 |
| 300 | 0.0082 | 0.0100 | 0.0062 | 0.0068 |
| 400 | 0.0103 | 0.0129 | 0.0081 | 0.0090 |
| 600 | 0.0146 | 0.0189 | 0.0119 | 0.0134 |
| 900 | 0.0213 | 0.0280 | 0.0178 | 0.0200 |

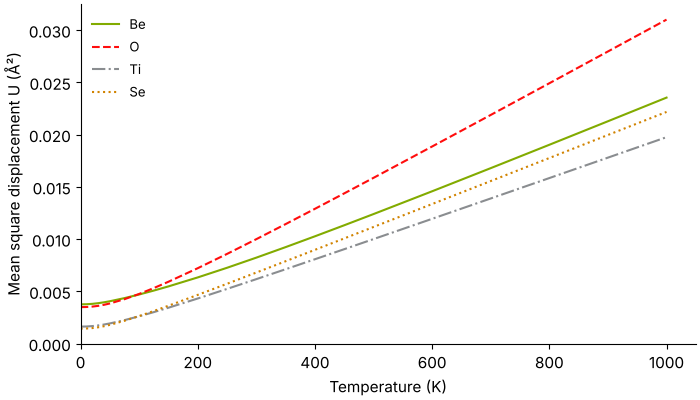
The harmonic mean square displacement along one direction in S2, averaged over directions and over each element's atoms. What remains at 0 K is zero-point motion.

#### The strongest X-ray line, worked through

For 0 2 −1, d = 3.2144 Å, so 2θ = 27.73° and sin θ/λ = 0.1556 per Å. Each element's sum is over its atoms in the calculated cell of 16, and holds their phases and thermal factors.

| Element | f (electrons) | Sum, real part | Imaginary part |
| --- | --- | --- | --- |
| Be | 2.41 | −0.620 | 1.802 |
| O | 6.38 | 1.529 | 0.145 |
| Ti | 17.45 | 0.931 | −0.332 |
| Se | 28.92 | 2.525 | −0.570 |

Adding f times each sum gives |F| = 99.0 electrons. The line's strength is |F|² times the number of equivalent reflections, 2, times the Lorentz and polarisation factor (1 + cos²2θ)/(sin²θ·cos θ) = 32.0. Neutrons have the same form without the factor 1 + cos²2θ.

#### Lines

From 2θ = 3.1° to 70°, 162 distinct reflections reach 1% of the strongest for X-rays or for neutrons. These are the 150 strongest. Reflections that overlap are listed apart.

| h k l | d (Å) | 2θ (°) | Equivalents | X-ray F (electrons) | X-ray strength (strongest = 100) | Neutron F (fm) | Neutron strength (strongest = 100) |
| --- | --- | --- | --- | --- | --- | --- | --- |
| 0 0 1 | 6.1787 | 14.32 | 2 | 13.2 | 7.0 | 8.9 | 16.9 |
| 0 1 −1 | 5.7716 | 15.34 | 2 | 5.4 | 1.0 | 10.9 | 22.1 |
| 0 1 0 | 5.6372 | 15.71 | 2 | 5.3 | 1.0 | 23.7 | 100.0 |
| 1 0 0 | 4.7859 | 18.52 | 2 | 37.5 | 33.3 | 11.7 | 17.8 |
| 1 −1 0 | 4.1613 | 21.34 | 2 | 31.9 | 18.0 | 12.5 | 15.2 |
| 1 0 −1 | 4.1361 | 21.47 | 2 | 39.1 | 26.7 | 14.2 | 19.5 |
| 1 −1 1 | 3.8433 | 23.12 | 2 | 75.4 | 85.1 | 25.6 | 54.9 |
| 1 1 −1 | 3.5431 | 25.11 | 2 | 38.1 | 18.3 | 22.2 | 35.2 |
| 0 1 −2 | 3.5145 | 25.32 | 2 | 42.6 | 22.4 | 24.9 | 43.7 |
| 1 0 1 | 3.5082 | 25.37 | 2 | 59.5 | 43.7 | 15.7 | 17.2 |
| 0 1 1 | 3.4238 | 26.00 | 2 | 67.6 | 53.4 | 31.4 | 65.8 |
| 1 1 0 | 3.2879 | 27.10 | 2 | 63.6 | 43.4 | 16.5 | 16.8 |
| 0 2 −1 | 3.2144 | 27.73 | 2 | 99.0 | 100.0 | 23.9 | 33.7 |
| −1 1 1 | 3.1593 | 28.22 | 2 | 65.3 | 42.0 | 6.1 | 2.1 |
| 0 0 2 | 3.0894 | 28.88 | 2 | 72.3 | 49.0 | 13.9 | 10.5 |
| 1 −2 1 | 2.9225 | 30.57 | 2 | 57.3 | 27.2 | 23.3 | 26.7 |
| 1 1 −2 | 2.8964 | 30.85 | 2 | 101.5 | 83.7 | 44.0 | 93.4 |
| 0 2 −2 | 2.8858 | 30.96 | 2 | 24.3 | 4.8 | 21.5 | 22.2 |
| 1 0 −2 | 2.8212 | 31.69 | 2 | 60.0 | 27.6 | 29.9 | 41.1 |
| 0 2 0 | 2.8186 | 31.72 | 2 | 21.6 | 3.6 | 7.7 | 2.7 |
| 1 −1 2 | 2.7731 | 32.26 | 2 | 48.9 | 17.6 | 35.5 | 55.9 |
| 1 −2 0 | 2.7239 | 32.85 | 2 | 44.6 | 14.1 | 19.2 | 15.9 |
| 1 −2 2 | 2.5668 | 34.93 | 2 | 30.3 | 5.7 | 20.4 | 16.0 |
| 1 1 1 | 2.5178 | 35.63 | 2 | 21.8 | 2.8 | 8.1 | 2.4 |
| 1 2 −1 | 2.4708 | 36.33 | 2 | 36.1 | 7.4 | 30.7 | 33.5 |
| 1 0 2 | 2.4166 | 37.17 | 2 | 53.9 | 15.7 | 7.7 | 2.0 |
| 2 −1 0 | 2.4158 | 37.19 | 2 | 33.0 | 5.9 | 29.5 | 29.7 |
| 2 0 0 | 2.3930 | 37.56 | 2 | 81.3 | 35.0 | 39.6 | 52.6 |
| 1 2 −2 | 2.3857 | 37.67 | 2 | 19.4 | 2.0 | 35.3 | 41.6 |
| 2 0 −1 | 2.3700 | 37.93 | 2 | 49.0 | 12.4 | 24.5 | 19.7 |
| 0 1 −3 | 2.3294 | 38.62 | 2 | 23.0 | 2.6 | 3.6 | 0.4 |
| 0 1 2 | 2.2850 | 39.40 | 2 | 46.6 | 10.3 | 56.8 | 99.3 |
| 2 −1 1 | 2.2780 | 39.53 | 2 | 7.5 | 0.3 | 15.6 | 7.4 |
| −1 1 2 | 2.2645 | 39.77 | 2 | 28.7 | 3.8 | 12.1 | 4.4 |
| 0 2 −3 | 2.2601 | 39.85 | 2 | 81.4 | 30.7 | 22.7 | 15.6 |
| −2 1 1 | 2.2228 | 40.55 | 2 | 33.9 | 5.1 | 30.4 | 26.9 |
| 1 2 0 | 2.2125 | 40.75 | 2 | 37.9 | 6.4 | 14.2 | 5.8 |
| −1 2 1 | 2.2094 | 40.81 | 2 | 61.6 | 16.7 | 17.9 | 9.2 |
| 0 2 1 | 2.1961 | 41.07 | 2 | 46.0 | 9.2 | 35.3 | 35.7 |
| 1 1 −3 | 2.1763 | 41.46 | 2 | 22.6 | 2.2 | 14.5 | 5.9 |
| 2 1 −1 | 2.1486 | 42.02 | 2 | 49.5 | 10.1 | 15.6 | 6.6 |
| 0 3 −2 | 2.1217 | 42.58 | 2 | 38.6 | 6.0 | 22.0 | 13.0 |
| 2 0 1 | 2.1147 | 42.73 | 2 | 30.7 | 3.8 | 25.7 | 17.6 |
| 2 −2 1 | 2.1096 | 42.83 | 2 | 59.9 | 14.2 | 3.8 | 0.4 |
| 0 3 −1 | 2.1013 | 43.01 | 2 | 20.3 | 1.6 | 20.2 | 10.7 |
| 1 −3 1 | 2.0878 | 43.30 | 2 | 15.9 | 1.0 | 15.1 | 5.9 |
| 2 −2 0 | 2.0806 | 43.46 | 2 | 16.8 | 1.1 | 21.5 | 11.9 |
| 2 0 −2 | 2.0681 | 43.74 | 2 | 39.7 | 5.9 | 6.2 | 1.0 |
| 1 −3 2 | 2.0565 | 44.00 | 2 | 67.7 | 17.1 | 41.0 | 42.6 |
| 1 −2 3 | 2.0461 | 44.23 | 2 | 12.0 | 0.5 | 29.4 | 21.7 |
| 2 1 0 | 2.0376 | 44.42 | 2 | 51.0 | 9.5 | 18.4 | 8.5 |
| 2 1 −2 | 2.0213 | 44.80 | 2 | 32.6 | 3.8 | 12.9 | 4.1 |
| 1 −1 3 | 2.0213 | 44.80 | 2 | 29.2 | 3.1 | 27.1 | 18.0 |
| 1 0 −3 | 2.0194 | 44.85 | 2 | 37.8 | 5.1 | 13.5 | 4.5 |
| 2 −1 2 | 1.9373 | 46.86 | 2 | 43.8 | 6.2 | 15.8 | 5.7 |
| 0 3 −3 | 1.9239 | 47.21 | 2 | 23.4 | 1.7 | 13.6 | 4.1 |
| 1 −3 0 | 1.9078 | 47.63 | 2 | 46.9 | 6.9 | 24.4 | 13.1 |
| 1 1 2 | 1.9057 | 47.68 | 2 | 18.1 | 1.0 | 22.1 | 10.7 |
| 0 3 0 | 1.8791 | 48.40 | 2 | 63.2 | 12.0 | 23.3 | 11.6 |
| −2 1 2 | 1.8705 | 48.64 | 2 | 24.2 | 1.7 | 20.3 | 8.8 |
| −2 2 1 | 1.8580 | 48.99 | 2 | 20.1 | 1.2 | 13.4 | 3.8 |
| 1 3 −2 | 1.8407 | 49.48 | 2 | 17.5 | 0.9 | 25.6 | 13.5 |
| 1 −3 3 | 1.8383 | 49.55 | 2 | 59.5 | 10.0 | 24.7 | 12.6 |
| 1 2 1 | 1.8344 | 49.66 | 2 | 65.8 | 12.2 | 3.5 | 0.2 |
| 1 0 3 | 1.7857 | 51.11 | 2 | 42.2 | 4.7 | 0.7 | 0.0 |
| 2 1 1 | 1.7747 | 51.45 | 2 | 44.9 | 5.2 | 19.8 | 7.6 |
| 2 2 −1 | 1.7730 | 51.50 | 2 | 48.8 | 6.2 | 11.6 | 2.6 |
| 2 2 −2 | 1.7716 | 51.55 | 2 | 41.4 | 4.4 | 26.2 | 13.2 |
| 2 −3 1 | 1.7687 | 51.64 | 2 | 23.2 | 1.4 | 15.3 | 4.5 |
| 2 0 2 | 1.7541 | 52.10 | 2 | 52.9 | 7.1 | 20.8 | 8.2 |
| 2 1 −3 | 1.7533 | 52.12 | 2 | 33.8 | 2.9 | 18.9 | 6.8 |
| −1 2 2 | 1.7479 | 52.30 | 2 | 50.5 | 6.4 | 31.7 | 18.9 |
| 1 3 −3 | 1.7361 | 52.68 | 2 | 68.3 | 11.5 | 19.6 | 7.2 |
| 2 −3 2 | 1.7198 | 53.22 | 2 | 43.1 | 4.5 | 24.3 | 10.9 |
| 0 1 −4 | 1.7150 | 53.38 | 2 | 66.8 | 10.7 | 21.3 | 8.3 |
| 0 2 2 | 1.7119 | 53.48 | 2 | 36.4 | 3.2 | 6.4 | 0.8 |
| 2 0 −3 | 1.7100 | 53.55 | 2 | 34.9 | 2.9 | 13.5 | 3.3 |
| −1 1 3 | 1.7094 | 53.57 | 2 | 38.5 | 3.5 | 14.1 | 3.6 |
| 0 1 3 | 1.6900 | 54.23 | 2 | 73.9 | 12.7 | 23.7 | 10.0 |
| 2 −3 0 | 1.6817 | 54.52 | 2 | 72.7 | 12.1 | 15.7 | 4.4 |
| 1 1 −4 | 1.6773 | 54.68 | 2 | 60.8 | 8.4 | 25.1 | 11.1 |
| 1 2 −4 | 1.6745 | 54.78 | 2 | 30.4 | 2.1 | 25.0 | 11.0 |
| 2 −2 3 | 1.6456 | 55.82 | 2 | 70.8 | 10.9 | 21.1 | 7.6 |
| 2 2 −3 | 1.6406 | 56.01 | 2 | 48.3 | 5.0 | 28.0 | 13.3 |
| 3 −1 0 | 1.6390 | 56.07 | 2 | 33.0 | 2.3 | 27.4 | 12.6 |
| −1 3 1 | 1.6385 | 56.08 | 2 | 41.3 | 3.6 | 14.8 | 3.7 |
| 1 −2 4 | 1.6258 | 56.56 | 2 | 41.5 | 3.6 | 20.7 | 7.1 |
| 1 −4 2 | 1.6136 | 57.03 | 2 | 69.2 | 9.9 | 27.0 | 12.0 |
| 3 0 −1 | 1.6118 | 57.10 | 2 | 10.0 | 0.2 | 16.2 | 4.3 |
| 0 4 −2 | 1.6072 | 57.28 | 2 | 46.3 | 4.4 | 13.4 | 2.9 |
| −3 1 1 | 1.5974 | 57.66 | 2 | 58.2 | 6.8 | 19.8 | 6.3 |
| 0 3 1 | 1.5965 | 57.70 | 2 | 16.6 | 0.6 | 27.7 | 12.4 |
| 2 −1 3 | 1.5961 | 57.71 | 2 | 14.3 | 0.4 | 26.9 | 11.6 |
| 3 0 0 | 1.5953 | 57.74 | 2 | 30.4 | 1.9 | 19.1 | 5.9 |
| 1 −4 1 | 1.5720 | 58.68 | 2 | 29.8 | 1.7 | 17.5 | 4.8 |
| 3 −1 1 | 1.5713 | 58.71 | 2 | 73.7 | 10.5 | 26.5 | 11.1 |
| 0 4 −3 | 1.5665 | 58.91 | 2 | 9.9 | 0.2 | 12.9 | 2.6 |
| 2 −3 3 | 1.5638 | 59.02 | 2 | 19.1 | 0.7 | 13.0 | 2.6 |
| 3 −2 0 | 1.5532 | 59.47 | 2 | 28.7 | 1.5 | 18.3 | 5.2 |
| 1 −4 3 | 1.5507 | 59.57 | 2 | 30.0 | 1.7 | 19.8 | 6.0 |
| 1 0 −4 | 1.5483 | 59.67 | 2 | 46.0 | 3.9 | 35.0 | 18.8 |
| 0 0 4 | 1.5447 | 59.83 | 2 | 3.7 | 0.0 | 18.3 | 5.1 |
| 0 4 −1 | 1.5447 | 59.83 | 2 | 39.0 | 2.8 | 10.4 | 1.7 |
| 3 −2 1 | 1.5437 | 59.87 | 2 | 22.7 | 1.0 | 32.1 | 15.7 |
| −2 1 3 | 1.5401 | 60.02 | 2 | 74.3 | 10.2 | 24.7 | 9.3 |
| 3 0 −2 | 1.5262 | 60.62 | 2 | 3.9 | 0.0 | 22.5 | 7.6 |
| 3 1 −1 | 1.5060 | 61.52 | 2 | 24.4 | 1.0 | 15.8 | 3.7 |
| 1 2 2 | 1.5034 | 61.64 | 2 | 48.7 | 4.1 | 39.9 | 23.2 |
| 2 1 2 | 1.4965 | 61.96 | 2 | 41.6 | 3.0 | 24.3 | 8.6 |
| 3 0 1 | 1.4852 | 62.48 | 2 | 31.9 | 1.7 | 19.6 | 5.5 |
| 2 3 −2 | 1.4818 | 62.64 | 2 | 45.4 | 3.5 | 9.9 | 1.4 |
| 3 1 −2 | 1.4782 | 62.81 | 2 | 95.1 | 15.1 | 71.7 | 73.0 |
| 2 1 −4 | 1.4773 | 62.86 | 2 | 60.4 | 6.1 | 25.9 | 9.5 |
| −3 1 2 | 1.4682 | 63.29 | 2 | 29.8 | 1.5 | 13.5 | 2.5 |
| 2 −4 2 | 1.4612 | 63.63 | 2 | 41.3 | 2.8 | 15.7 | 3.4 |
| 2 2 1 | 1.4520 | 64.08 | 2 | 24.8 | 1.0 | 15.4 | 3.3 |
| 3 1 0 | 1.4486 | 64.25 | 2 | 56.0 | 5.0 | 16.3 | 3.6 |
| 2 2 −4 | 1.4482 | 64.27 | 2 | 44.9 | 3.2 | 30.2 | 12.6 |
| 3 −2 2 | 1.4477 | 64.29 | 2 | 29.5 | 1.4 | 13.1 | 2.4 |
| 1 4 −2 | 1.4471 | 64.32 | 2 | 56.0 | 5.0 | 12.5 | 2.1 |
| 2 −4 1 | 1.4471 | 64.32 | 2 | 7.2 | 0.1 | 14.2 | 2.8 |
| 1 −4 0 | 1.4469 | 64.33 | 2 | 61.7 | 6.0 | 39.6 | 21.6 |
| 2 0 3 | 1.4452 | 64.42 | 2 | 42.9 | 2.9 | 27.2 | 10.1 |
| 0 4 −4 | 1.4429 | 64.53 | 2 | 86.3 | 11.7 | 65.3 | 58.3 |
| 2 3 −3 | 1.4423 | 64.56 | 2 | 37.7 | 2.2 | 30.0 | 12.3 |
| 2 3 −1 | 1.4395 | 64.70 | 2 | 41.2 | 2.6 | 4.4 | 0.3 |
| 1 4 −3 | 1.4337 | 65.00 | 2 | 34.2 | 1.8 | 17.6 | 4.2 |
| 3 −1 2 | 1.4284 | 65.27 | 2 | 20.7 | 0.7 | 17.8 | 4.3 |
| 3 −3 1 | 1.4182 | 65.80 | 2 | 40.1 | 2.4 | 26.9 | 9.6 |
| 1 3 1 | 1.4149 | 65.97 | 2 | 36.7 | 2.0 | 33.4 | 14.8 |
| 1 −4 4 | 1.4141 | 66.01 | 2 | 32.7 | 1.6 | 23.1 | 7.0 |
| −1 2 3 | 1.4111 | 66.17 | 2 | 33.3 | 1.6 | 31.2 | 12.8 |
| 2 0 −4 | 1.4106 | 66.20 | 2 | 25.1 | 0.9 | 25.8 | 8.8 |
| 0 4 0 | 1.4093 | 66.27 | 2 | 16.0 | 0.4 | 17.3 | 3.9 |
| 0 2 −5 | 1.4082 | 66.33 | 2 | 36.6 | 2.0 | 29.1 | 11.1 |
| 1 0 4 | 1.4025 | 66.63 | 2 | 59.0 | 5.1 | 40.4 | 21.4 |
| 2 −4 3 | 1.3982 | 66.86 | 2 | 20.1 | 0.6 | 22.2 | 6.4 |
| 2 −2 4 | 1.3865 | 67.50 | 2 | 18.2 | 0.5 | 16.3 | 3.4 |
| 1 4 −1 | 1.3856 | 67.55 | 2 | 27.7 | 1.1 | 19.6 | 4.9 |
| −1 3 2 | 1.3833 | 67.68 | 2 | 39.8 | 2.2 | 24.1 | 7.4 |
| 0 3 −5 | 1.3822 | 67.74 | 2 | 45.7 | 3.0 | 19.0 | 4.6 |
| 3 0 −3 | 1.3787 | 67.93 | 2 | 49.5 | 3.4 | 13.6 | 2.4 |
| 3 1 −3 | 1.3778 | 67.98 | 2 | 31.6 | 1.4 | 18.7 | 4.4 |
| 3 −3 2 | 1.3774 | 68.01 | 2 | 84.3 | 10.0 | 67.5 | 57.7 |
| −1 1 4 | 1.3585 | 69.08 | 2 | 30.2 | 1.2 | 30.1 | 11.2 |
| 1 4 −4 | 1.3510 | 69.53 | 2 | 33.7 | 1.5 | 29.8 | 11.0 |
| 0 1 −5 | 1.3507 | 69.54 | 2 | 28.3 | 1.1 | 30.8 | 11.7 |
| 3 2 −2 | 1.3498 | 69.60 | 2 | 10.0 | 0.1 | 15.6 | 3.0 |
| 1 1 −5 | 1.3458 | 69.83 | 2 | 28.2 | 1.1 | 18.2 | 4.1 |
| 0 3 2 | 1.3437 | 69.96 | 2 | 54.6 | 3.9 | 19.0 | 4.4 |

### Limits

Texture, absorption, anomalous scattering and diffuse scattering are left out. No separate long-range electric term is added to the phonons, so the splitting of longitudinal from transverse optical modes is missing at Γ and rough near it.

## Optical properties of TiBe2Se3O10 in polymorph S2

It is one ordered structure, in space group P1.

#### Set-up

The cell has 16 atoms, and these vectors in Å, which fix the axes x, y and z and all fractional coordinates: a₁ = (4.9117, -0.0087, -0.0048); a₂ = (1.1697, 6.4075, 0.0256); a₃ = (1.6187, 3.0067, 6.1505). The ground state is that of r²SCAN+rVV10 in VASP, at 600 eV on a 5×4×4 mesh, with 94 valence electrons.

(This output is printed above, under “Charges and bonding of TiBe2Se3O10 in polymorph S2”.)

Its density was then held while many empty bands were found on other meshes. ε₂ is the sum of the squared dipoles of all the vertical transitions at each energy, integrated by tetrahedra, and ε₁ follows from it by the Kramers–Kronig relation. This treats electrons and holes as independent, so it has no excitons, no local fields and no transitions that need a phonon. These are the optical run's main settings.

```
ENCUT = 600
NBANDS = 117
ISMEAR = -5
SIGMA = 0.03
METAGGA = R2SCAN
LUSE_VDW = True
BPARAM = 11.95
CPARAM = 0.0093
ICHARG = 11
LOPTICS = True
OMEGAMAX = 120
NEDOS = 12001
CSHIFT = 1e-06
```

#### Convergence

On the 4×4×4 mesh VASP's real part begins with the static tensor:

```
  frequency dependent      REAL DIELECTRIC FUNCTION (independent particle, no local field effects) density-density
     E(ev)        X           Y           Z          XY          YZ          ZX
    0.000000    4.056938    3.948432    4.000854    0.087371    0.110873   -0.108350
```

On the 6×5×5 mesh VASP's real part begins with the static tensor:

```
  frequency dependent      REAL DIELECTRIC FUNCTION (independent particle, no local field effects) density-density
     E(ev)        X           Y           Z          XY          YZ          ZX
    0.000000    4.059796    3.948947    4.002508    0.087304    0.111084   -0.108145
```

| Mesh | Distinct points | Bands | Complete to (eV) | Least direct gap (eV) | ε₁(0) along x | Along y | Along z | Mean |
| --- | --- | --- | --- | --- | --- | --- | --- | --- |
| 4×4×4 | 36 | 120 | 28.19 | 3.542 | 4.057 | 3.948 | 4.001 | 4.002 |
| 6×5×5 | 76 | 120 | 28.1 | 3.542 | 4.060 | 3.949 | 4.003 | 4.004 |

A run is complete up to its top band's lowest level, measured from the valence top. VASP rounds the number of bands up to suit its processors, so two meshes can have unlike numbers. The finer mesh is the one used from here on. As a check, the static limit was also summed directly from the dipoles at the mesh's points, as ε = 1 + (8π e²/V) Σ w r²/ΔE, where r² is the squared dipole as a mean over x, y and z, with e² = 14.400 eV Å, V = 193.28 Å³ and w each point's weight with its spins. That gives 4.004, against 4.004 from VASP. Up to 26 eV, where both runs are complete, this sum is 3.940 on the coarser mesh and 3.940 on the finer. The table shows how this sum and the oscillator strengths build up with the transitions' energy.

| Up to (eV) | ε₁(0) so far | Electrons' worth of strength |
| --- | --- | --- |
| 4 | 1.066 | 0.14 |
| 5 | 1.296 | 0.80 |
| 6 | 1.679 | 2.45 |
| 7 | 2.127 | 5.11 |
| 8 | 2.462 | 7.73 |
| 9 | 2.708 | 10.21 |
| 10 | 2.878 | 12.35 |
| 11 | 3.016 | 14.49 |
| 12 | 3.143 | 16.84 |
| 14 | 3.373 | 22.27 |
| 16 | 3.546 | 27.70 |
| 18 | 3.691 | 33.58 |
| 20 | 3.792 | 38.65 |
| 22 | 3.862 | 42.99 |
| 24 | 3.910 | 46.46 |
| 26 | 3.940 | 49.10 |
| 28 | 3.961 | 51.28 |
| 30 | 3.975 | 52.88 |
| all | 4.004 | 58.47 |

A complete set of bands would give about the cell's 94 electrons, so 36 are missing, all in transitions above 28.1 eV. One electron's strength at the energy ΔE adds (4π e² ħ²/mV)/ΔE² = 7.13 eV²/ΔE² to the static permittivity. So the permittivity here is too low, by at most 36 × 7.13/28.1² = 0.32, and by less as far as those transitions lie higher.

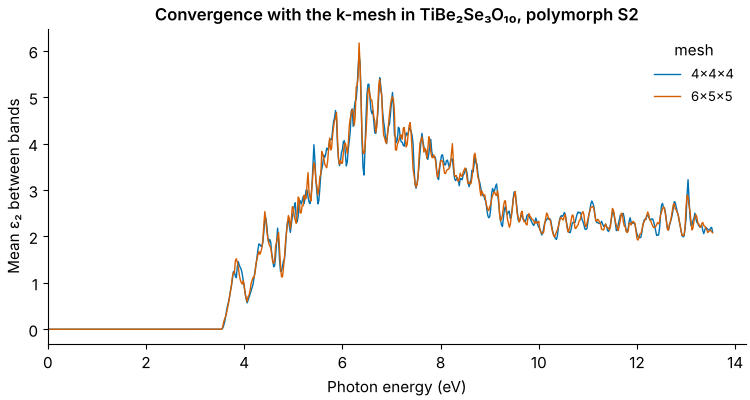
The mean ε₂ of transitions between bands on each k-mesh, as calculated, with no shift and no further smoothing.

#### The gap

The band edges were sought on the finer mesh and in a further run at the held density, at Γ and at the band edges' own points. These are VASP's levels in eV round the gap, where the edges and the least direct gap lie.

```
 k-point     2 :      -0.5000   -0.5000   -0.5000
  band No.  band energies     occupation
     46       1.9166      2.00000
     47       2.2742      2.00000
     48       5.9168      0.00000
     49       6.3709      0.00000
 k-point     3 :      -0.1250    0.0000    0.0000
  band No.  band energies     occupation
     46       1.9450      2.00000
     47       2.1525      2.00000
     48       5.7180      0.00000
     49       6.4391      0.00000
 k-point     1 :       0.0000    0.0000    0.0000
  band No.  band energies     occupation
     46       1.9596      2.00000
     47       2.1758      2.00000
     48       5.7183      0.00000
     49       6.4544      0.00000
```

So r²SCAN+rVV10 has the valence top at (-0.5, -0.5, -0.5) and the conduction bottom at (-0.125, 0, 0), and its gap is 5.7180 − 2.2742 = 3.444 eV. The least direct gap is 3.542 eV, at Γ.

A semilocal functional tends to make gaps too narrow, so the levels were calculated again in the hybrid HSE06. A gap needs fewer k-points than a spectrum does. It was run at 500 eV on a 3×3×2 mesh, with the band edges' own points added at no weight where the mesh lacks them. r²SCAN was run first with the same settings and no rVV10, to give the starting orbitals and a gap to compare with.

```
 k-point    11 :      -0.5000   -0.5000   -0.5000
  band No.  band energies     occupation
     46       1.9250      2.00000
     47       2.2812      2.00000
     48       5.9299      0.00000
     49       6.3872      0.00000
 k-point    12 :      -0.1250    0.0000    0.0000
  band No.  band energies     occupation
     46       1.9530      2.00000
     47       2.1606      2.00000
     48       5.7315      0.00000
     49       6.4524      0.00000
 k-point     1 :       0.0000    0.0000    0.0000
  band No.  band energies     occupation
     46       1.9673      2.00000
     47       2.1839      2.00000
     48       5.7316      0.00000
     49       6.4674      0.00000
```

Its gap is 5.7315 − 2.2812 = 3.450 eV, and its least direct gap among these few points 3.548 eV. The hybrid then took these settings and cycles.

```
ENCUT = 500
NBANDS = 60
GGA = PE
LHFCALC = True
HFSCREEN = 0.20787
PRECFOCK = Fast
```

```
       N       E                     dE             d eps       ncg     rms          rms(c)
DAV:   1    -0.129931822164E+03   -0.12993E+03   -0.14560E+00  2340   0.158E+01    0.112E+00
DAV:   2    -0.129922567452E+03    0.92547E-02   -0.14217E-01  2628   0.360E+00    0.719E-01
DAV:   3    -0.129915672331E+03    0.68951E-02   -0.27926E-02  2732   0.228E+00    0.540E-01
DAV:   4    -0.129914259247E+03    0.14131E-02   -0.54293E-03  2588   0.811E-01    0.405E-01
DAV:   5    -0.129912749249E+03    0.15100E-02   -0.29702E-03  2132   0.478E-01    0.257E-01
DAV:   6    -0.129912447554E+03    0.30170E-03   -0.61171E-04  1100   0.308E-01    0.183E-01
DAV:   7    -0.129912245716E+03    0.20184E-03   -0.38186E-04   916   0.329E-01    0.138E-01
DAV:   8    -0.129912169698E+03    0.76018E-04   -0.48906E-04  1136   0.264E-01
   1 F= -.12991217E+03 E0= -.12991217E+03  d E =-.706757E-62
```

These are its levels at every point that was run.

```
 k-point     1 :       0.0000    0.0000    0.0000
  band No.  band energies     occupation
     46       1.3380      2.00000
     47       1.5540      2.00000
     48       6.3199      0.00000
     49       6.9854      0.00000
 k-point     2 :       0.3333    0.0000    0.0000
  band No.  band energies     occupation
     46       1.2789      2.00000
     47       1.3653      2.00000
     48       6.3196      0.00000
     49       6.8704      0.00000
 k-point     3 :       0.0000    0.3333    0.0000
  band No.  band energies     occupation
     46       1.1367      2.00000
     47       1.4904      2.00000
     48       6.5950      0.00000
     49       7.0296      0.00000
 k-point     4 :       0.3333    0.3333    0.0000
  band No.  band energies     occupation
     46       1.2373      2.00000
     47       1.5569      2.00000
     48       6.6184      0.00000
     49       6.9570      0.00000
 k-point     5 :      -0.3333    0.3333    0.0000
  band No.  band energies     occupation
     46       1.2899      2.00000
     47       1.4308      2.00000
     48       6.5989      0.00000
     49       6.9053      0.00000
 k-point     6 :       0.0000    0.0000    0.5000
  band No.  band energies     occupation
     46       1.3235      2.00000
     47       1.6077      2.00000
     48       6.4376      0.00000
     49       7.0705      0.00000
 k-point     7 :       0.3333    0.0000    0.5000
  band No.  band energies     occupation
     46       1.1540      2.00000
     47       1.4722      2.00000
     48       6.4480      0.00000
     49       6.9095      0.00000
 k-point     8 :       0.0000    0.3333    0.5000
  band No.  band energies     occupation
     46       1.2515      2.00000
     47       1.4528      2.00000
     48       6.5082      0.00000
     49       7.1072      0.00000
 k-point     9 :       0.3333    0.3333    0.5000
  band No.  band energies     occupation
     46       1.3134      2.00000
     47       1.6028      2.00000
     48       6.5063      0.00000
     49       6.9425      0.00000
 k-point    10 :      -0.3333    0.3333    0.5000
  band No.  band energies     occupation
     46       1.2629      2.00000
     47       1.4967      2.00000
     48       6.4989      0.00000
     49       6.9213      0.00000
 k-point    11 :      -0.5000   -0.5000   -0.5000
  band No.  band energies     occupation
     46       1.2641      2.00000
     47       1.6396      2.00000
     48       6.5316      0.00000
     49       6.8925      0.00000
 k-point    12 :      -0.1250    0.0000    0.0000
  band No.  band energies     occupation
     46       1.3175      2.00000
     47       1.5255      2.00000
     48       6.3186      0.00000
     49       6.9680      0.00000
```

The valence top lies at (-0.5, -0.5, -0.5) and the conduction bottom at (-0.125, 0, 0), so the gap is 6.3186 − 1.6396 = 4.679 eV. Among these points the least direct gap is 4.766 eV, at Γ. At the same settings the hybrid thus changes the gap by +1.229 eV. Those settings, with no rVV10, a lower cutoff and fewer points, take the gap from r²SCAN+rVV10's 3.444 to 3.450 eV, which no error bar here covers. Against the gap of the spectrum's own bands, HSE06's lies 4.6790 − 3.4438 = 1.2352 eV higher. Moving all their empty levels up by that puts their least direct gap at 3.542 + 1.235 = 4.78 eV.

For an error bar both were run again on a 2×2×2 mesh. First r²SCAN, then HSE06:

```
 k-point     8 :       0.5000    0.5000    0.5000
  band No.  band energies     occupation
     46       1.9253      2.00000
     47       2.2808      2.00000
     48       5.9278      0.00000
     49       6.3857      0.00000
 k-point     9 :      -0.1250    0.0000    0.0000
  band No.  band energies     occupation
     46       1.9535      2.00000
     47       2.1603      2.00000
     48       5.7293      0.00000
     49       6.4508      0.00000
```

```
 k-point     8 :       0.5000    0.5000    0.5000
  band No.  band energies     occupation
     46       1.2639      2.00000
     47       1.6371      2.00000
     48       6.5305      0.00000
     49       6.8941      0.00000
 k-point     9 :      -0.1250    0.0000    0.0000
  band No.  band energies     occupation
     46       1.3171      2.00000
     47       1.5255      2.00000
     48       6.3185      0.00000
     49       6.9679      0.00000
```

Here the gaps are 5.7293 − 2.2808 = 3.449 eV and 6.3185 − 1.6371 = 4.681 eV, so the hybrid's change is +1.233 eV. HSE06's gaps on the two meshes differ by |4.6790 − 4.6814| = 0.0024 eV.

Heavy atoms' orbitals make up part of the band edges, so r²SCAN was also run with spinors and spin–orbit coupling, self-consistently on a 3×2×2 mesh with the band edges' own points added. These are the edges without the coupling, and then with it, where each level holds one electron.

```
 k-point     9 :      -0.5000   -0.5000   -0.5000
  band No.  band energies     occupation
     46       1.9256      2.00000
     47       2.2808      2.00000
     48       5.9286      0.00000
     49       6.3859      0.00000
 k-point    10 :      -0.1250    0.0000    0.0000
  band No.  band energies     occupation
     46       1.9536      2.00000
     47       2.1602      2.00000
     48       5.7302      0.00000
     49       6.4513      0.00000
```

```
 k-point    13 :      -0.5000   -0.5000   -0.5000
  band No.  band energies     occupation
     91       1.9251      1.00000
     92       1.9251      1.00000
     93       2.2802      1.00000
     94       2.2802      1.00000
     95       5.9272      0.00000
     96       5.9272      0.00000
     97       6.3826      0.00000
     98       6.3826      0.00000
 k-point    14 :      -0.1250    0.0000    0.0000
  band No.  band energies     occupation
     91       1.9496      1.00000
     92       1.9564      1.00000
     93       2.1584      1.00000
     94       2.1611      1.00000
     95       5.7280      0.00000
     96       5.7280      0.00000
     97       6.4416      0.00000
     98       6.4548      0.00000
```

The gap goes from 5.7302 − 2.2808 = 3.449 eV to 5.7280 − 2.2802 = 3.448 eV, a change of -0.002 eV. Added to HSE06's gap, that gives 4.68 eV. The spectrum below leaves the coupling out.

#### Which transitions are allowed

A transition's oscillator strength along an axis is f = ΔE |r|² / (ħ²/2m), with r the dipole between its two states, read from VASP's file WAVEDER. It is added up over degenerate levels, for one spin. ħ²/2m is 3.810 eV Å². Here and below, physical constants are CODATA's. V1 is the highest filled band and C1 the lowest empty one. Here a transition counts as allowed if f reaches 0.05 along some axis, as forbidden if it stays under 0.001, and as weak in between. These are the lowest at the points of the further run, among those from at most the 11 highest filled bands to at most the 7 lowest empty ones, with r²SCAN+rVV10's own energies.

At Γ:

| ΔE (eV) | From | To | r² along x, y, z (Å²) | f along x | f along y | f along z | Kind |
| --- | --- | --- | --- | --- | --- | --- | --- |
| 3.542 | V1 (O p 76% and Se p 12%) | C1 (Ti d 83%) | 0.0366, 0.0183, 0.0002 | 0.0340 | 0.0170 | 0.0002 | weak |
| 3.759 | V2 (O p 75% and Se p 13%) | C1 (Ti d 83%) | 0.0003, 0.3574, 0.0747 | 0.0003 | 0.3526 | 0.0737 | allowed |
| 4.067 | V3 (O p 94%) | C1 (Ti d 83%) | 0.0217, 0.0171, 0.0879 | 0.0231 | 0.0182 | 0.0938 | allowed |
| 4.264 | V4 (O p 91%) | C1 (Ti d 83%) | 0.0079, 0.0374, 0.0035 | 0.0088 | 0.0419 | 0.0039 | weak |
| 4.279 | V1 (O p 76% and Se p 12%) | C2 (Ti d 71% and O p 13%) | 0.0083, 0.0012, 0.0016 | 0.0093 | 0.0014 | 0.0018 | weak |
| 4.357 | V5 (O p 96%) | C1 (Ti d 83%) | 0.0012, 0.0001, 0.0299 | 0.0013 | 0.0001 | 0.0342 | weak |
| 4.386 | V6 (O p 91%) | C1 (Ti d 83%) | 0.0079, 0.0337, 0.0011 | 0.0091 | 0.0388 | 0.0013 | weak |
| 4.412 | V1 (O p 76% and Se p 12%) | C3 (Ti d 75% and O p 13%) | 0.0032, 0.0050, 0.0803 | 0.0037 | 0.0057 | 0.0929 | allowed |
| 4.457 | V7 (O p 90%) | C1 (Ti d 83%) | 0.0037, 0.0487, 0.0045 | 0.0043 | 0.0570 | 0.0053 | allowed |
| 4.495 | V2 (O p 75% and Se p 13%) | C2 (Ti d 71% and O p 13%) | 0.0510, 0.0578, 0.0190 | 0.0601 | 0.0682 | 0.0225 | allowed |
| 4.628 | V2 (O p 75% and Se p 13%) | C3 (Ti d 75% and O p 13%) | 0.0424, 0.0122, 0.0055 | 0.0515 | 0.0148 | 0.0067 | allowed |
| 4.660 | V8 (O p 90%) | C1 (Ti d 83%) | 0.0244, 0.0128, 0.0303 | 0.0298 | 0.0156 | 0.0371 | weak |

At (-0.5, -0.5, -0.5):

| ΔE (eV) | From | To | r² along x, y, z (Å²) | f along x | f along y | f along z | Kind |
| --- | --- | --- | --- | --- | --- | --- | --- |
| 3.643 | V1 (O p 78% and Se p 10%) | C1 (Ti d 82% and O p 11%) | 0.0040, 0.0193, 0.0284 | 0.0038 | 0.0184 | 0.0272 | weak |
| 4.000 | V2 (O p 76%) | C1 (Ti d 82% and O p 11%) | 0.0089, 0.0007, 0.0035 | 0.0093 | 0.0008 | 0.0037 | weak |
| 4.097 | V1 (O p 78% and Se p 10%) | C2 (Ti d 72% and O p 15%) | 0.0174, 0.0035, 0.1442 | 0.0187 | 0.0037 | 0.1550 | allowed |
| 4.174 | V1 (O p 78% and Se p 10%) | C3 (Ti d 73% and O p 13%) | 0.1360, 0.0344, 0.0077 | 0.1490 | 0.0377 | 0.0084 | allowed |
| 4.232 | V3 (O p 94%) | C1 (Ti d 82% and O p 11%) | 0.0153, 0.0369, 0.0340 | 0.0170 | 0.0410 | 0.0378 | weak |
| 4.446 | V4 (O p 93%) | C1 (Ti d 82% and O p 11%) | 0.0056, 0.0000, 0.0597 | 0.0066 | 0.0000 | 0.0697 | allowed |
| 4.454 | V2 (O p 76%) | C2 (Ti d 72% and O p 15%) | 0.0578, 0.0003, 0.0051 | 0.0676 | 0.0003 | 0.0059 | allowed |
| 4.532 | V2 (O p 76%) | C3 (Ti d 73% and O p 13%) | 0.0011, 0.0000, 0.0597 | 0.0014 | 0.0000 | 0.0710 | allowed |
| 4.555 | V5 (O p 93%) | C1 (Ti d 82% and O p 11%) | 0.0057, 0.0037, 0.0055 | 0.0069 | 0.0045 | 0.0066 | weak |
| 4.686 | V3 (O p 94%) | C2 (Ti d 72% and O p 15%) | 0.0617, 0.0049, 0.0293 | 0.0759 | 0.0060 | 0.0360 | allowed |
| 4.759 | V6 (O p 90%) | C1 (Ti d 82% and O p 11%) | 0.0063, 0.0123, 0.0269 | 0.0079 | 0.0153 | 0.0336 | weak |
| 4.763 | V3 (O p 94%) | C3 (Ti d 73% and O p 13%) | 0.0001, 0.0239, 0.0102 | 0.0001 | 0.0299 | 0.0128 | weak |

At (-0.125, 0, 0):

| ΔE (eV) | From | To | r² along x, y, z (Å²) | f along x | f along y | f along z | Kind |
| --- | --- | --- | --- | --- | --- | --- | --- |
| 3.566 | V1 (O p 77% and Se p 12%) | C1 (Ti d 83%) | 0.0363, 0.0297, 0.0105 | 0.0340 | 0.0278 | 0.0098 | weak |
| 3.773 | V2 (O p 75% and Se p 13%) | C1 (Ti d 83%) | 0.0014, 0.3564, 0.0743 | 0.0014 | 0.3530 | 0.0736 | allowed |
| 4.062 | V3 (O p 93%) | C1 (Ti d 83%) | 0.0186, 0.0242, 0.0760 | 0.0198 | 0.0258 | 0.0810 | allowed |
| 4.213 | V4 (O p 92%) | C1 (Ti d 83%) | 0.0047, 0.0200, 0.0126 | 0.0052 | 0.0221 | 0.0139 | weak |
| 4.287 | V1 (O p 77% and Se p 12%) | C2 (Ti d 71% and O p 14%) | 0.0186, 0.0019, 0.0134 | 0.0209 | 0.0022 | 0.0151 | weak |
| 4.370 | V5 (O p 92%) | C1 (Ti d 83%) | 0.0011, 0.0227, 0.0007 | 0.0012 | 0.0261 | 0.0008 | weak |
| 4.422 | V6 (O p 92%) | C1 (Ti d 83%) | 0.0082, 0.0330, 0.0169 | 0.0095 | 0.0383 | 0.0196 | weak |
| 4.435 | V1 (O p 77% and Se p 12%) | C3 (Ti d 75% and O p 13%) | 0.0045, 0.0022, 0.0806 | 0.0052 | 0.0025 | 0.0938 | allowed |
| 4.494 | V2 (O p 75% and Se p 13%) | C2 (Ti d 71% and O p 14%) | 0.0565, 0.0572, 0.0313 | 0.0667 | 0.0674 | 0.0369 | allowed |
| 4.508 | V7 (O p 91%) | C1 (Ti d 83%) | 0.0027, 0.0000, 0.0084 | 0.0031 | 0.0001 | 0.0099 | weak |
| 4.643 | V2 (O p 75% and Se p 13%) | C3 (Ti d 75% and O p 13%) | 0.0315, 0.0147, 0.0048 | 0.0384 | 0.0179 | 0.0059 | weak |
| 4.674 | V8 (O p 91%) | C1 (Ti d 83%) | 0.0107, 0.0449, 0.0235 | 0.0131 | 0.0551 | 0.0288 | allowed |

The lowest transition, at Γ, goes from O p 76% and Se p 12% to Ti d 83%. It is weak, with f = 0.034 along x. The lowest allowed one at the points listed lies 0.217 eV higher, at Γ.

#### The spectrum

These are rows of VASP's imaginary part, every 0.1 eV and then every 0.5, on the 6×5×5 mesh, from just under the gap, before any shift.

```
  frequency dependent IMAGINARY DIELECTRIC FUNCTION (independent particle, no local field effects) density-density
     E(ev)      X         Y         Z        XY        YZ        ZX
    3.300000    0.000000    0.000000    0.000000    0.000000    0.000000    0.000000
    3.400000    0.000000    0.000000    0.000000    0.000000    0.000000    0.000000
    3.500000    0.000000    0.000000    0.000000    0.000000    0.000000    0.000000
    3.600000    0.170898    0.324262    0.146053   -0.104509    0.031662    0.070150
    3.700000    0.268170    1.297399    0.451578   -0.049501    0.053787    0.218997
    3.800000    0.322766    2.493001    0.759082    0.087917   -0.628818    0.258029
    3.900000    0.271800    2.603253    0.639724    0.118767   -0.744333    0.166478
    4.000000    0.375723    1.871070    0.574566    0.190336   -0.523913    0.149401
    4.100000    0.446394    0.799048    0.921767    0.289495    0.291490    0.500830
    4.200000    0.762822    0.746918    1.803283    0.263430   -0.069296    0.055914
    4.300000    1.858393    0.864849    2.434905    0.256815    0.067640    0.907112
    4.400000    2.840413    0.962673    3.069198    0.490791    0.220882    0.707275
    4.500000    2.257114    1.285845    2.055869    0.730080    0.113832    0.405301
    4.600000    1.463341    1.343390    1.425863    0.602979    0.264611    0.237459
    4.700000    2.443868    1.713611    2.210430    0.624789    0.514737   -0.341591
    4.800000    1.654161    0.998864    1.310033    0.220349    0.204067   -0.294994
    4.900000    2.936721    1.948115    2.468848    0.253426    0.360563   -0.432834
    5.000000    2.805884    2.649045    2.565520   -0.087572    0.064114   -0.500144
    5.100000    2.934008    2.936738    2.780842    0.023605    0.247344   -0.105316
    5.200000    2.472542    2.821830    2.574699   -0.050047    0.494310    0.023410
    5.300000    3.233681    3.609440    3.669307   -0.448075    0.582113   -0.189460
    5.400000    3.358493    3.449543    3.234228   -0.043440   -0.221263   -0.380173
    5.500000    2.578630    3.021694    3.001797   -0.040244    0.172424   -0.655952
    5.600000    3.269373    4.000576    4.003918   -0.758124   -0.019962   -0.494011
    5.700000    3.621121    3.447034    3.718114   -0.801258   -0.055792   -0.303225
    5.800000    4.626466    3.790161    4.175025   -0.730966   -0.279846   -0.381475
    5.900000    3.964200    4.062889    4.028018   -0.475617   -0.065241   -0.712345
    6.000000    3.310703    3.648423    3.804802    0.077024    0.166534   -0.358903
    6.100000    4.029650    3.190062    4.024031    0.037500    0.289397   -0.017240
    6.200000    5.415098    4.350147    4.539550    0.234866    0.240301   -0.534632
    6.300000    6.502614    4.496438    4.728519    0.625808    0.399885   -1.579635
    6.400000    5.347567    3.403248    3.759595    0.794997    0.385236   -0.898318
    6.500000    5.595933    4.223010    3.989346    1.525468    0.212631   -0.425739
    6.600000    5.218347    5.526545    4.192918    1.343313    0.420351   -0.792801
    6.700000    5.142560    4.213039    3.774980    0.957493    0.867928   -0.364373
    6.800000    6.019140    4.367704    4.952369    0.576854    0.766244   -0.624856
    6.900000    4.448254    3.564016    3.931740    0.393464    0.723753   -0.077471
    7.000000    5.423615    4.410431    5.037608    0.453935    1.131096    0.301677
    7.100000    3.863211    3.733061    3.967658    0.128758    0.816734   -0.156554
    7.200000    3.929414    4.300915    4.379654    0.261615    0.797659   -0.289184
    7.300000    3.536641    4.529194    3.609879    0.139649    0.676829   -0.206813
    7.400000    4.127113    4.538792    4.026581    0.476473    0.681593   -0.303618
    7.500000    3.050264    3.190287    2.866697    0.488811    0.080401   -0.226751
    7.600000    3.613360    4.696750    3.923551    0.680823    0.227883   -0.281463
    7.700000    3.752413    3.776288    4.062727    0.507033    0.086024   -0.899161
    7.800000    3.566629    3.680686    4.182684    0.447570   -0.044911   -0.415012
    7.900000    3.553124    3.109955    4.197919    0.228350   -0.069617   -0.432531
    8.000000    3.816627    3.203088    3.916115    0.228912    0.374782   -0.261760
    8.100000    3.398716    2.956245    3.730878    0.169327    0.370625   -0.063096
    8.200000    3.583577    3.167921    3.859927   -0.047871    0.522172   -0.568911
    8.300000    3.226358    3.481364    3.159482   -0.019182    0.403683   -0.350602
    8.400000    3.733126    3.394468    3.047735    0.196357    0.391567   -0.566366
    8.500000    3.857423    3.281890    3.306238   -0.052103    0.664173   -0.470285
    8.600000    3.400487    3.065354    2.891583    0.032047    0.468875   -0.398571
    8.700000    4.278009    3.483731    3.652304   -0.189732    0.777009   -0.777322
    8.800000    3.530287    2.566203    3.020546   -0.024207    0.451353   -0.467701
    8.900000    3.274997    2.427687    3.029024    0.065452    0.507878   -0.220867
    9.000000    3.114151    2.010532    2.831878   -0.041326    0.374698   -0.207871
    9.100000    3.148765    2.333619    3.474118   -0.038386    0.345453   -0.079868
    9.200000    2.850022    1.954818    2.602978   -0.042762    0.400057    0.048353
    9.300000    3.258204    2.378126    2.665652   -0.215398    0.544357   -0.013482
    9.400000    2.394972    1.838885    2.337984   -0.224546    0.119678   -0.141453
    9.500000    3.282220    2.399087    2.937591   -0.528189    0.347269   -0.018480
    9.600000    2.586055    2.006609    2.297439   -0.403493    0.192111   -0.140726
    9.700000    2.560262    2.062860    2.256045   -0.247971    0.132648   -0.241273
    9.800000    2.545173    2.269349    2.658720   -0.197211   -0.013467   -0.389747
    9.900000    2.342744    2.257403    2.368864   -0.247410    0.127080   -0.373299
   10.000000    2.311717    2.226547    2.623737   -0.330013    0.039806   -0.299448
   10.100000    2.013138    1.980912    2.258308   -0.394165   -0.110405   -0.215636
   10.200000    2.314970    2.247416    2.572720   -0.475839   -0.299467   -0.219901
   10.300000    1.961855    1.976657    2.090671   -0.402501   -0.420576   -0.204190
   10.400000    2.463881    1.972706    2.230836   -0.333155   -0.376141   -0.226246
   10.500000    2.618008    2.165624    2.258488   -0.489214   -0.191126   -0.372260
   10.600000    2.240246    2.100295    1.838945   -0.256505   -0.341342   -0.127991
   10.700000    2.729380    2.538804    2.120067   -0.137134   -0.475200   -0.032840
   10.800000    2.397855    2.354699    1.998428   -0.320020   -0.453596    0.011821
   10.900000    2.583927    2.751270    2.285349   -0.522338   -0.523834   -0.109667
   11.000000    2.413152    2.647637    2.072513   -0.466394   -0.556223   -0.210622
   11.100000    2.607889    2.921658    2.405781   -0.462733   -0.369879   -0.475997
   11.200000    2.284376    2.435544    2.390678   -0.418641   -0.320712   -0.163353
   11.300000    2.244156    1.993760    2.259428   -0.270009   -0.254853   -0.218259
   11.400000    2.356035    2.005267    2.209041   -0.133335   -0.293054   -0.005927
   11.500000    2.719339    2.665690    2.513544   -0.182009   -0.226516    0.300774
   11.600000    2.128699    2.126948    2.240972   -0.171145   -0.287438    0.285575
   11.700000    2.432776    2.437982    2.746615   -0.229985   -0.188078    0.042893
   11.800000    2.215827    2.024656    2.018922   -0.130992   -0.129780    0.005143
   11.900000    2.407851    2.238039    2.243700   -0.187637   -0.235591   -0.168968
   12.000000    1.796504    1.963402    2.067245   -0.115181    0.096931   -0.318707
   12.100000    2.123991    2.121193    2.159471   -0.178299    0.168762   -0.388982
   12.200000    2.486326    2.556296    2.346335   -0.273415    0.013407   -0.311701
   12.300000    2.425829    2.371604    2.017585    0.034017    0.053375   -0.493861
   12.400000    2.291027    2.368597    2.129462    0.026377    0.042857   -0.439293
   12.500000    2.523398    2.566833    2.459385    0.127311    0.077941   -0.388523
   12.600000    2.204383    2.425673    2.311743    0.044767    0.083032   -0.090042
   12.700000    2.502727    2.375177    2.390472    0.023334    0.154738   -0.220230
   12.800000    2.720518    2.594486    2.432646    0.252296    0.171281   -0.196222
   12.900000    2.153420    1.974936    2.167617    0.370975   -0.016996   -0.013557
   13.000000    2.544433    3.029209    2.447850    0.808677    0.250341    0.212013
   13.100000    2.299663    2.347426    2.344898    0.330869    0.143002    0.200852
   13.200000    2.529003    2.264531    2.617588    0.395030    0.162926    0.288413
   13.300000    2.237634    1.972732    2.354461    0.290999    0.002927    0.340733
   13.400000    2.298331    1.936318    2.271957    0.231382    0.157002    0.210428
   13.500000    2.492632    1.734842    2.166039    0.291048    0.100959    0.306328
   14.000000    2.285894    2.428846    2.214463   -0.200221    0.056729   -0.002561
   14.500000    2.145790    2.017348    2.131850   -0.245586    0.008549    0.064548
   15.000000    2.020767    1.899564    2.232978   -0.027603    0.045748    0.079151
   15.500000    1.836963    2.026330    2.223577    0.073142   -0.175324    0.115843
   16.000000    1.956453    2.096560    2.098757    0.098809   -0.094734   -0.162617
   16.500000    1.999327    2.230071    1.964647    0.077939   -0.000568    0.049722
   17.000000    1.948810    2.021318    1.738673    0.151163    0.042393    0.010818
   17.500000    1.997629    2.093367    1.757071    0.070151   -0.033382    0.230363
   18.000000    1.675255    1.862061    1.621992    0.070632    0.048029    0.021609
   18.500000    1.638263    1.598445    1.671348    0.034338    0.066764   -0.041379
   19.000000    1.482915    1.381248    1.571766   -0.000137    0.034047    0.012384
   19.500000    1.434410    1.378861    1.410744    0.067583   -0.017020    0.023668
   20.000000    1.395928    1.295575    1.245923    0.069502   -0.047588   -0.049622
   20.500000    1.139174    1.137239    1.120211   -0.006967   -0.003062    0.042417
   21.000000    1.148472    1.126074    1.211698   -0.019350   -0.024509   -0.039738
   21.500000    0.964535    1.009608    1.039827   -0.040586   -0.027064    0.059538
   22.000000    1.057864    1.001057    1.072286   -0.009323    0.008058    0.036884
   22.500000    0.891604    0.965030    0.915780   -0.038316   -0.004287    0.002194
   23.000000    0.776776    0.858339    0.930828   -0.063301   -0.019125   -0.001748
   23.500000    0.695097    0.727108    0.771180   -0.013705   -0.004434    0.023182
```

Every transition under 30 eV was moved up by the 1.235 eV that brings the gap to HSE06's, with its dipole kept, and ε₁ was found again. That takes the mean static permittivity from 4.00 to 3.61, with principal values from 3.43 to 3.74.

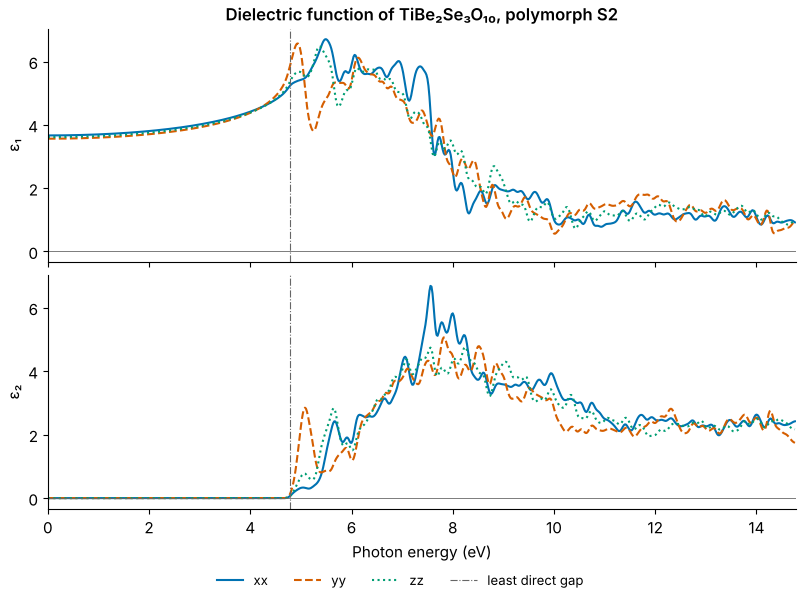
The real (top) and imaginary (bottom) diagonal parts of the dielectric tensor from independent transitions in r²SCAN+rVV10, moved up by 1.24 eV to HSE06's gap, smoothed by 0.05 eV.

The table gives the tensor that results, in the axes above, each value as a mean over 0.02 eV. The complex index is n + ik = √ε, the absorption coefficient is α = 4πk/λ, and the reflectance face on is |(√ε − 1)/(√ε + 1)|². In the table n, k and α are those of the mean of the tensor's diagonal, and R is the mean over its three principal polarisations.

| Energy (eV) | ε₁ xx | ε₁ yy | ε₁ zz | ε₁ xy | ε₁ xz | ε₁ yz | ε₂ xx | ε₂ yy | ε₂ zz | ε₂ xy | ε₂ xz | ε₂ yz | n | k | α (1/µm) | R (%) |
| --- | --- | --- | --- | --- | --- | --- | --- | --- | --- | --- | --- | --- | --- | --- | --- | --- |
| 0.0 | 3.66 | 3.56 | 3.61 | 0.07 | -0.10 | 0.09 | 0.00 | 0.00 | 0.00 | 0.00 | 0.00 | 0.00 | 1.901 | 0.000 | 0.00 | 9.6 |
| 0.5 | 3.67 | 3.57 | 3.62 | 0.07 | -0.10 | 0.09 | 0.00 | 0.00 | 0.00 | 0.00 | 0.00 | 0.00 | 1.903 | 0.000 | 0.00 | 9.7 |
| 1.0 | 3.70 | 3.59 | 3.64 | 0.07 | -0.10 | 0.10 | 0.00 | 0.00 | 0.00 | 0.00 | 0.00 | 0.00 | 1.909 | 0.000 | 0.00 | 9.8 |
| 1.5 | 3.74 | 3.64 | 3.69 | 0.07 | -0.10 | 0.10 | 0.00 | 0.00 | 0.00 | 0.00 | 0.00 | 0.00 | 1.921 | 0.000 | 0.00 | 9.9 |
| 2.0 | 3.80 | 3.70 | 3.75 | 0.08 | -0.10 | 0.10 | 0.00 | 0.00 | 0.00 | 0.00 | 0.00 | 0.00 | 1.937 | 0.000 | 0.00 | 10.2 |
| 2.5 | 3.89 | 3.79 | 3.84 | 0.08 | -0.10 | 0.10 | 0.00 | 0.00 | 0.00 | 0.00 | 0.00 | 0.00 | 1.960 | 0.000 | 0.00 | 10.5 |
| 3.0 | 4.01 | 3.92 | 3.96 | 0.09 | -0.10 | 0.11 | 0.00 | 0.00 | 0.00 | 0.00 | 0.00 | 0.00 | 1.991 | 0.000 | 0.00 | 11.0 |
| 3.5 | 4.18 | 4.10 | 4.14 | 0.10 | -0.10 | 0.11 | 0.00 | 0.00 | 0.00 | 0.00 | 0.00 | 0.00 | 2.034 | 0.000 | 0.00 | 11.6 |
| 3.8 | 4.31 | 4.25 | 4.27 | 0.11 | -0.10 | 0.11 | 0.00 | 0.00 | 0.00 | 0.00 | 0.00 | 0.00 | 2.068 | 0.000 | 0.00 | 12.1 |
| 3.9 | 4.36 | 4.31 | 4.33 | 0.12 | -0.09 | 0.11 | 0.00 | 0.00 | 0.00 | 0.00 | 0.00 | 0.00 | 2.082 | 0.000 | 0.00 | 12.3 |
| 4.0 | 4.41 | 4.38 | 4.39 | 0.12 | -0.09 | 0.11 | 0.00 | 0.00 | 0.00 | 0.00 | 0.00 | 0.00 | 2.096 | 0.000 | 0.00 | 12.5 |
| 4.1 | 4.48 | 4.45 | 4.45 | 0.13 | -0.09 | 0.11 | 0.00 | 0.00 | 0.00 | 0.00 | 0.00 | 0.00 | 2.112 | 0.000 | 0.00 | 12.8 |
| 4.2 | 4.54 | 4.54 | 4.53 | 0.13 | -0.08 | 0.11 | 0.00 | 0.00 | 0.00 | 0.00 | 0.00 | 0.00 | 2.130 | 0.000 | 0.00 | 13.0 |
| 4.3 | 4.62 | 4.64 | 4.61 | 0.14 | -0.08 | 0.11 | 0.00 | 0.00 | 0.00 | 0.00 | 0.00 | 0.00 | 2.150 | 0.000 | 0.00 | 13.3 |
| 4.4 | 4.70 | 4.76 | 4.70 | 0.15 | -0.07 | 0.10 | 0.00 | 0.00 | 0.00 | 0.00 | 0.00 | 0.00 | 2.172 | 0.000 | 0.00 | 13.7 |
| 4.5 | 4.79 | 4.91 | 4.81 | 0.15 | -0.06 | 0.10 | 0.00 | 0.00 | 0.00 | 0.00 | 0.00 | 0.00 | 2.199 | 0.000 | 0.00 | 14.0 |
| 4.6 | 4.91 | 5.10 | 4.94 | 0.16 | -0.04 | 0.09 | 0.00 | 0.00 | 0.00 | 0.00 | 0.00 | 0.00 | 2.232 | 0.000 | 0.00 | 14.5 |
| 4.7 | 5.05 | 5.38 | 5.12 | 0.17 | -0.01 | 0.07 | 0.00 | 0.00 | 0.00 | 0.00 | 0.00 | 0.00 | 2.277 | 0.000 | 0.00 | 15.2 |
| 4.8 | 5.31 | 5.98 | 5.43 | 0.13 | 0.08 | 0.05 | 0.07 | 0.08 | 0.04 | -0.05 | 0.02 | 0.00 | 2.361 | 0.014 | 0.67 | 16.4 |
| 4.9 | 5.36 | 6.61 | 5.66 | 0.29 | 0.11 | -0.09 | 0.24 | 0.83 | 0.37 | -0.07 | 0.18 | 0.07 | 2.426 | 0.098 | 4.89 | 17.3 |
| 5.0 | 5.42 | 6.45 | 5.69 | 0.38 | -0.02 | -0.43 | 0.35 | 2.41 | 0.70 | 0.02 | 0.30 | -0.37 | 2.431 | 0.238 | 12.04 | 17.9 |
| 5.1 | 5.47 | 4.67 | 5.39 | 0.31 | -0.13 | 0.28 | 0.34 | 3.10 | 0.81 | 0.14 | 0.22 | -0.89 | 2.296 | 0.309 | 15.97 | 17.2 |
| 5.2 | 5.77 | 3.99 | 5.69 | 0.36 | -0.06 | 0.66 | 0.29 | 2.11 | 0.58 | 0.13 | 0.14 | -0.65 | 2.280 | 0.217 | 11.46 | 16.3 |
| 5.3 | 6.02 | 3.91 | 6.37 | 0.36 | 0.07 | 0.96 | 0.42 | 0.87 | 0.57 | 0.24 | 0.38 | 0.10 | 2.335 | 0.133 | 7.15 | 15.9 |
| 5.4 | 6.47 | 4.53 | 6.45 | 0.28 | -0.18 | 0.38 | 0.69 | 0.78 | 1.74 | 0.24 | 0.18 | 0.11 | 2.421 | 0.221 | 12.09 | 17.5 |
| 5.5 | 6.80 | 4.80 | 6.19 | 0.26 | 0.22 | 0.49 | 1.47 | 0.96 | 2.17 | 0.30 | 0.61 | 0.13 | 2.455 | 0.312 | 17.40 | 18.3 |
| 5.6 | 6.55 | 5.21 | 6.00 | 0.45 | -0.43 | 0.54 | 2.03 | 0.76 | 2.60 | 0.26 | 0.89 | 0.19 | 2.461 | 0.364 | 20.68 | 18.9 |
| 5.7 | 5.44 | 5.28 | 4.32 | 0.30 | -0.95 | 0.38 | 2.44 | 1.25 | 2.58 | 0.67 | 0.67 | 0.15 | 2.286 | 0.458 | 26.44 | 17.4 |
| 5.8 | 5.32 | 5.20 | 4.61 | -0.13 | -0.99 | 0.49 | 1.60 | 1.40 | 1.72 | 0.75 | 0.39 | 0.21 | 2.272 | 0.347 | 20.38 | 16.2 |
| 5.9 | 5.84 | 5.24 | 5.29 | -0.30 | -1.08 | 0.37 | 2.09 | 1.82 | 1.80 | 0.65 | -0.05 | 0.55 | 2.370 | 0.401 | 24.00 | 17.7 |
| 6.0 | 5.87 | 5.25 | 5.10 | -0.37 | -0.86 | 0.14 | 1.27 | 0.88 | 1.24 | 0.22 | -0.13 | 0.18 | 2.337 | 0.242 | 14.69 | 16.4 |
| 6.1 | 6.28 | 6.17 | 6.01 | -0.43 | -0.75 | 0.35 | 2.75 | 1.64 | 1.97 | 0.43 | -0.23 | 0.20 | 2.516 | 0.421 | 26.04 | 19.7 |
| 6.2 | 5.84 | 6.06 | 5.82 | -0.51 | -0.55 | 0.07 | 2.62 | 2.49 | 2.18 | -0.07 | -0.39 | 0.19 | 2.479 | 0.490 | 30.78 | 19.6 |
| 6.3 | 5.70 | 5.75 | 5.89 | -0.22 | -0.39 | 0.39 | 2.28 | 2.48 | 2.25 | -0.06 | -0.02 | -0.02 | 2.451 | 0.477 | 30.46 | 19.2 |
| 6.4 | 5.62 | 5.64 | 5.72 | -0.30 | -0.44 | 0.46 | 2.38 | 2.63 | 2.63 | 0.09 | 0.01 | 0.36 | 2.436 | 0.523 | 33.90 | 19.3 |
| 6.5 | 5.87 | 5.66 | 5.77 | -0.29 | -0.73 | -0.05 | 2.51 | 2.98 | 3.17 | -0.10 | 0.12 | 0.47 | 2.471 | 0.585 | 38.52 | 20.3 |
| 6.6 | 5.90 | 5.55 | 5.53 | 0.00 | -0.87 | -0.10 | 2.88 | 2.76 | 2.86 | -0.08 | -0.19 | -0.24 | 2.448 | 0.579 | 38.71 | 19.8 |
| 6.7 | 5.19 | 4.89 | 5.19 | -0.26 | -0.68 | 0.29 | 2.95 | 3.27 | 3.30 | 0.08 | -0.61 | 0.07 | 2.354 | 0.673 | 45.73 | 19.5 |
| 6.8 | 5.89 | 5.53 | 5.65 | -0.52 | -0.23 | -0.01 | 3.09 | 3.48 | 3.80 | -0.35 | -0.69 | 0.47 | 2.485 | 0.695 | 47.93 | 21.3 |
| 6.9 | 6.02 | 4.68 | 4.97 | -0.01 | -0.33 | 0.08 | 3.33 | 3.50 | 3.68 | -0.79 | -0.33 | -0.05 | 2.399 | 0.731 | 51.11 | 20.7 |
| 7.0 | 5.82 | 4.58 | 4.98 | 0.51 | -0.62 | 0.26 | 4.18 | 3.59 | 3.85 | -0.86 | -0.15 | -0.33 | 2.403 | 0.806 | 57.16 | 21.6 |
| 7.1 | 4.70 | 4.58 | 4.44 | 0.82 | -0.52 | 0.50 | 4.53 | 4.37 | 4.81 | -0.58 | -0.92 | 0.03 | 2.349 | 0.973 | 70.02 | 22.9 |
| 7.2 | 5.08 | 4.02 | 4.38 | 1.04 | -0.09 | 0.56 | 3.30 | 3.73 | 3.83 | -0.11 | -0.52 | 0.02 | 2.266 | 0.799 | 58.32 | 20.1 |
| 7.3 | 5.76 | 3.93 | 4.36 | 0.78 | -0.26 | 0.56 | 4.22 | 3.59 | 4.15 | -0.07 | -0.04 | 0.13 | 2.327 | 0.857 | 63.39 | 21.3 |
| 7.4 | 5.85 | 4.63 | 4.14 | 0.97 | -0.82 | 0.56 | 5.06 | 4.02 | 4.62 | 0.21 | -0.27 | 0.11 | 2.403 | 0.951 | 71.30 | 23.1 |
| 7.5 | 5.96 | 4.23 | 4.23 | 1.09 | -1.06 | 0.60 | 5.60 | 4.32 | 4.24 | 0.61 | -0.87 | 0.32 | 2.402 | 0.983 | 74.71 | 23.1 |
| 7.6 | 2.52 | 3.26 | 2.47 | 0.94 | 0.61 | 0.18 | 7.49 | 3.96 | 4.99 | 0.68 | -1.51 | 0.74 | 2.107 | 1.300 | 100.13 | 25.1 |
| 7.7 | 4.13 | 4.20 | 3.60 | 0.89 | 0.21 | 0.39 | 4.56 | 3.81 | 3.59 | 1.26 | -0.33 | 0.25 | 2.192 | 0.909 | 70.94 | 20.0 |
| 7.8 | 2.85 | 3.84 | 3.19 | -0.11 | -0.06 | 0.48 | 5.68 | 5.20 | 4.19 | 1.62 | -0.51 | 0.41 | 2.157 | 1.165 | 92.10 | 23.5 |
| 7.9 | 3.13 | 2.56 | 3.30 | -0.47 | 0.36 | 0.80 | 4.94 | 4.56 | 3.77 | 1.26 | -0.48 | 0.51 | 2.042 | 1.083 | 86.73 | 21.7 |
| 8.0 | 2.49 | 2.36 | 3.50 | -0.69 | 0.13 | 0.13 | 6.56 | 4.90 | 4.54 | 1.00 | -0.45 | 1.01 | 2.097 | 1.272 | 103.10 | 25.1 |
| 8.1 | 1.88 | 2.56 | 2.95 | -0.48 | 0.49 | 0.47 | 4.69 | 3.57 | 4.06 | 0.49 | -0.29 | 0.48 | 1.904 | 1.078 | 88.52 | 21.0 |
| 8.2 | 2.31 | 3.16 | 3.29 | -0.37 | 0.25 | 0.34 | 5.22 | 4.14 | 4.72 | 0.52 | 0.24 | 1.14 | 2.055 | 1.142 | 94.94 | 22.6 |
| 8.3 | 0.62 | 2.26 | 1.86 | -0.64 | -0.52 | -0.26 | 4.82 | 4.07 | 4.56 | 0.43 | 0.21 | 1.00 | 1.779 | 1.260 | 105.99 | 24.0 |
| 8.4 | 1.67 | 2.95 | 2.26 | -0.25 | -0.13 | -0.28 | 3.97 | 4.06 | 4.35 | 0.26 | -0.38 | 0.91 | 1.873 | 1.102 | 93.79 | 21.0 |
| 8.5 | 1.77 | 2.32 | 1.81 | -0.29 | -0.17 | -0.37 | 3.67 | 5.31 | 3.91 | 0.15 | -0.20 | 0.73 | 1.829 | 1.175 | 101.22 | 21.8 |
| 8.6 | 1.96 | 1.74 | 2.03 | 0.02 | -0.18 | -0.54 | 4.26 | 4.77 | 4.20 | 0.40 | -0.34 | 0.81 | 1.832 | 1.203 | 104.85 | 22.6 |
| 8.7 | 1.36 | 1.44 | 1.90 | -0.15 | -0.10 | -0.67 | 3.40 | 3.35 | 3.08 | 0.54 | -0.22 | 0.23 | 1.612 | 1.016 | 89.61 | 18.2 |
| 8.8 | 2.26 | 2.61 | 2.97 | -0.18 | -0.24 | -0.25 | 3.33 | 4.33 | 3.65 | 0.63 | -0.21 | 0.20 | 1.898 | 0.993 | 88.56 | 19.1 |
| 8.9 | 2.00 | 1.28 | 2.41 | -0.46 | -0.36 | -0.35 | 3.56 | 3.99 | 3.97 | 0.54 | -0.66 | 0.18 | 1.757 | 1.092 | 98.49 | 20.4 |
| 9.0 | 2.01 | 1.23 | 2.20 | -0.43 | 0.06 | -0.23 | 3.71 | 4.18 | 4.50 | 0.38 | -0.43 | -0.04 | 1.778 | 1.161 | 105.94 | 21.8 |
| 9.1 | 1.95 | 1.09 | 1.63 | -0.58 | 0.04 | 0.03 | 3.60 | 3.22 | 4.41 | 0.31 | -0.46 | -0.08 | 1.675 | 1.118 | 103.08 | 20.5 |
| 9.2 | 2.17 | 1.51 | 1.68 | -0.47 | 0.12 | 0.29 | 3.57 | 3.12 | 3.58 | 0.19 | -0.37 | 0.19 | 1.680 | 1.019 | 95.02 | 18.4 |
| 9.3 | 1.79 | 1.25 | 1.44 | -0.63 | 0.01 | 0.03 | 3.39 | 3.20 | 3.84 | 0.29 | -0.04 | 0.47 | 1.624 | 1.070 | 100.84 | 19.3 |
| 9.4 | 1.79 | 1.75 | 1.57 | -0.56 | -0.31 | 0.17 | 3.78 | 2.97 | 3.61 | -0.02 | -0.47 | 0.37 | 1.667 | 1.036 | 98.73 | 18.6 |
| 9.5 | 1.40 | 1.38 | 0.56 | -0.41 | 0.04 | -0.19 | 3.38 | 3.64 | 3.67 | -0.08 | -0.43 | 0.58 | 1.557 | 1.144 | 110.16 | 20.6 |
| 9.6 | 1.95 | 1.24 | 1.18 | -0.35 | -0.15 | -0.14 | 3.38 | 3.25 | 2.96 | 0.08 | -0.40 | 0.48 | 1.577 | 1.014 | 98.61 | 17.8 |
| 9.7 | 1.76 | 1.19 | 1.53 | -0.49 | 0.07 | 0.02 | 3.83 | 3.22 | 3.14 | 0.00 | -0.55 | 0.45 | 1.613 | 1.053 | 103.56 | 18.8 |
| 9.8 | 1.47 | 1.06 | 1.35 | -0.39 | 0.07 | -0.21 | 3.34 | 3.15 | 2.96 | -0.02 | -0.36 | 0.54 | 1.533 | 1.028 | 102.06 | 18.0 |
| 9.9 | 1.78 | 1.25 | 1.70 | -0.48 | -0.04 | -0.03 | 3.85 | 3.16 | 3.54 | -0.20 | -0.60 | 0.60 | 1.648 | 1.067 | 107.05 | 19.1 |
| 10.0 | 0.89 | 0.44 | 0.94 | -0.24 | 0.45 | -0.45 | 3.80 | 2.74 | 3.24 | -0.05 | -0.65 | 0.59 | 1.432 | 1.138 | 115.35 | 20.5 |
| 10.1 | 0.81 | 0.74 | 1.15 | -0.31 | 0.55 | -0.39 | 3.40 | 2.39 | 2.95 | 0.07 | -0.41 | 0.47 | 1.405 | 1.036 | 106.07 | 18.3 |
| 10.2 | 1.03 | 0.85 | 1.27 | -0.41 | 0.36 | -0.44 | 2.99 | 2.05 | 2.67 | -0.03 | -0.17 | 0.39 | 1.383 | 0.930 | 96.11 | 15.9 |
| 10.3 | 1.09 | 1.30 | 1.40 | -0.47 | 0.41 | -0.43 | 3.14 | 2.17 | 3.38 | 0.06 | -0.21 | 0.33 | 1.488 | 0.974 | 101.73 | 17.0 |
| 10.4 | 0.93 | 1.06 | 0.65 | -0.48 | 0.35 | -0.38 | 3.20 | 2.39 | 3.26 | 0.00 | -0.01 | 0.40 | 1.407 | 1.048 | 110.47 | 18.6 |
| 10.5 | 1.17 | 1.53 | 1.09 | -0.54 | 0.09 | -0.38 | 3.02 | 2.10 | 2.39 | -0.14 | 0.07 | 0.40 | 1.427 | 0.877 | 93.35 | 14.6 |
| 10.6 | 0.66 | 1.14 | 1.04 | -0.46 | 0.03 | -0.70 | 2.67 | 2.01 | 2.41 | -0.27 | -0.12 | 0.24 | 1.322 | 0.894 | 96.04 | 15.8 |
| 10.7 | 1.44 | 1.71 | 1.39 | -0.57 | 0.11 | -0.38 | 2.96 | 2.25 | 2.71 | -0.40 | -0.02 | 0.22 | 1.509 | 0.874 | 94.83 | 14.7 |
| 10.8 | 0.64 | 1.22 | 0.80 | -0.27 | -0.03 | -0.66 | 2.76 | 2.19 | 2.45 | -0.40 | -0.18 | 0.28 | 1.325 | 0.932 | 101.99 | 16.3 |
| 10.9 | 0.74 | 1.37 | 1.07 | -0.04 | -0.03 | -0.68 | 2.86 | 2.21 | 2.45 | -0.48 | -0.29 | 0.21 | 1.375 | 0.911 | 100.66 | 15.7 |
| 11.0 | 0.91 | 1.56 | 1.40 | -0.23 | -0.05 | -0.66 | 2.41 | 2.06 | 2.39 | -0.14 | -0.30 | 0.02 | 1.399 | 0.817 | 91.09 | 13.8 |
| 11.1 | 0.86 | 1.50 | 1.07 | -0.28 | 0.11 | -0.53 | 2.42 | 2.20 | 2.48 | -0.26 | -0.40 | 0.05 | 1.373 | 0.862 | 96.96 | 14.5 |
| 11.2 | 0.91 | 1.47 | 1.16 | -0.31 | 0.20 | -0.69 | 2.29 | 2.09 | 2.50 | -0.32 | -0.40 | 0.10 | 1.371 | 0.836 | 94.92 | 14.2 |
| 11.3 | 1.16 | 1.48 | 1.22 | -0.30 | 0.18 | -0.68 | 1.99 | 2.01 | 2.22 | -0.37 | -0.21 | -0.10 | 1.365 | 0.759 | 86.90 | 12.2 |
| 11.4 | 1.26 | 1.61 | 1.23 | -0.20 | 0.25 | -0.72 | 2.56 | 2.30 | 2.62 | -0.53 | -0.35 | -0.24 | 1.451 | 0.860 | 99.33 | 14.4 |
| 11.5 | 1.19 | 1.33 | 0.82 | -0.05 | 0.19 | -0.51 | 2.06 | 2.14 | 2.35 | -0.45 | -0.22 | -0.45 | 1.334 | 0.816 | 95.14 | 12.9 |
| 11.6 | 1.64 | 1.68 | 1.23 | -0.04 | 0.20 | -0.39 | 2.36 | 1.84 | 2.14 | -0.37 | -0.23 | -0.36 | 1.436 | 0.736 | 86.55 | 11.3 |
| 11.7 | 1.38 | 1.81 | 1.12 | -0.07 | 0.14 | -0.28 | 2.64 | 2.16 | 2.39 | -0.47 | -0.27 | -0.24 | 1.454 | 0.824 | 97.77 | 13.2 |
| 11.8 | 1.02 | 1.69 | 0.88 | 0.23 | 0.46 | -0.50 | 2.44 | 2.25 | 2.15 | -0.39 | -0.25 | -0.30 | 1.372 | 0.830 | 99.29 | 13.9 |
| 11.9 | 1.39 | 1.81 | 1.37 | 0.03 | 0.34 | -0.38 | 2.61 | 2.57 | 1.97 | -0.14 | -0.01 | -0.52 | 1.475 | 0.808 | 97.41 | 13.0 |
| 12.0 | 1.14 | 1.73 | 1.43 | -0.12 | 0.21 | -0.33 | 2.42 | 2.25 | 1.90 | -0.26 | 0.03 | -0.36 | 1.423 | 0.770 | 93.59 | 12.1 |
| 12.1 | 1.27 | 1.76 | 1.50 | -0.14 | 0.05 | -0.21 | 2.47 | 2.67 | 2.20 | -0.45 | -0.01 | -0.59 | 1.481 | 0.825 | 101.22 | 13.2 |
| 12.2 | 1.18 | 1.65 | 1.43 | -0.01 | 0.07 | -0.14 | 2.32 | 2.37 | 1.98 | -0.37 | -0.21 | -0.46 | 1.424 | 0.781 | 96.59 | 12.1 |
| 12.3 | 1.18 | 1.42 | 1.57 | 0.16 | 0.07 | 0.09 | 2.58 | 2.98 | 2.33 | -0.54 | -0.36 | -0.48 | 1.477 | 0.889 | 110.88 | 14.6 |
| 12.4 | 0.95 | 0.91 | 1.40 | 0.24 | 0.38 | 0.06 | 2.27 | 2.49 | 2.26 | -0.40 | -0.13 | -0.36 | 1.355 | 0.864 | 108.59 | 14.1 |
| 12.5 | 1.07 | 0.94 | 1.27 | 0.35 | 0.28 | 0.12 | 2.26 | 2.12 | 2.33 | -0.34 | -0.16 | -0.32 | 1.339 | 0.836 | 105.85 | 13.5 |
| 12.6 | 1.20 | 1.28 | 1.33 | 0.32 | 0.51 | 0.07 | 2.36 | 2.08 | 2.32 | -0.19 | -0.15 | -0.36 | 1.389 | 0.812 | 103.66 | 13.3 |
| 12.7 | 1.36 | 1.66 | 1.53 | 0.17 | 0.46 | 0.11 | 2.35 | 2.15 | 2.30 | -0.14 | 0.22 | -0.22 | 1.457 | 0.778 | 100.19 | 12.6 |
| 12.8 | 0.87 | 1.13 | 1.23 | 0.23 | 0.14 | 0.13 | 2.28 | 2.28 | 2.33 | -0.18 | 0.29 | -0.30 | 1.345 | 0.855 | 110.93 | 13.7 |
| 12.9 | 1.27 | 1.41 | 1.39 | 0.21 | -0.08 | 0.16 | 2.32 | 2.27 | 2.56 | -0.21 | 0.08 | -0.17 | 1.432 | 0.832 | 108.74 | 13.4 |
| 13.0 | 1.08 | 1.13 | 1.05 | 0.23 | -0.07 | 0.16 | 2.23 | 2.19 | 2.15 | -0.05 | 0.01 | -0.10 | 1.329 | 0.824 | 108.53 | 13.0 |
| 13.1 | 1.11 | 1.39 | 1.22 | 0.22 | -0.17 | 0.24 | 2.38 | 2.12 | 2.35 | -0.20 | -0.07 | -0.35 | 1.386 | 0.824 | 109.39 | 13.2 |
| 13.2 | 0.83 | 1.15 | 1.10 | 0.27 | -0.09 | 0.41 | 2.08 | 2.24 | 2.39 | -0.14 | -0.34 | -0.02 | 1.320 | 0.847 | 113.32 | 13.8 |
| 13.3 | 1.41 | 1.57 | 1.26 | 0.19 | 0.02 | 0.18 | 2.05 | 1.97 | 2.15 | -0.12 | -0.43 | 0.20 | 1.398 | 0.735 | 99.10 | 11.2 |
| 13.4 | 1.46 | 1.63 | 1.26 | 0.36 | 0.12 | 0.05 | 2.38 | 2.41 | 2.29 | -0.35 | -0.30 | 0.02 | 1.451 | 0.812 | 110.30 | 13.2 |
| 13.5 | 1.14 | 1.24 | 1.06 | 0.54 | 0.07 | 0.11 | 2.51 | 2.44 | 2.09 | -0.07 | -0.40 | 0.01 | 1.371 | 0.856 | 117.09 | 14.0 |
| 13.6 | 1.13 | 1.37 | 1.37 | 0.35 | 0.30 | 0.10 | 2.12 | 2.33 | 2.16 | 0.18 | -0.46 | -0.02 | 1.385 | 0.795 | 109.56 | 12.4 |
| 13.7 | 1.36 | 1.38 | 1.58 | 0.36 | 0.37 | 0.10 | 2.36 | 2.48 | 2.23 | 0.07 | -0.39 | 0.06 | 1.449 | 0.813 | 112.87 | 13.3 |
| 13.8 | 0.97 | 0.93 | 1.15 | 0.26 | 0.55 | 0.10 | 2.45 | 2.77 | 2.49 | 0.14 | -0.16 | 0.07 | 1.375 | 0.934 | 130.62 | 16.1 |
| 13.9 | 1.43 | 1.18 | 1.36 | 0.34 | 0.37 | 0.12 | 2.22 | 2.30 | 2.31 | 0.05 | -0.22 | 0.07 | 1.406 | 0.809 | 113.95 | 13.1 |
| 14.0 | 1.05 | 0.99 | 1.12 | 0.42 | 0.49 | 0.00 | 2.74 | 2.68 | 2.61 | 0.27 | -0.25 | 0.21 | 1.402 | 0.955 | 135.53 | 16.5 |
| 14.1 | 0.76 | 0.72 | 0.89 | 0.37 | 0.63 | -0.11 | 2.35 | 2.22 | 2.41 | 0.35 | -0.06 | 0.02 | 1.273 | 0.912 | 130.39 | 16.1 |
| 14.2 | 1.25 | 1.61 | 1.29 | 0.46 | 0.67 | 0.16 | 2.13 | 1.98 | 2.14 | 0.32 | 0.06 | 0.06 | 1.393 | 0.747 | 107.48 | 12.3 |
| 14.3 | 0.76 | 0.39 | 1.07 | -0.30 | 0.46 | -0.07 | 2.61 | 2.81 | 2.50 | 0.67 | 0.26 | 0.19 | 1.320 | 1.000 | 144.94 | 17.4 |
| 14.4 | 1.09 | 0.76 | 1.25 | -0.01 | 0.46 | -0.12 | 2.35 | 2.20 | 2.50 | 0.28 | 0.24 | 0.22 | 1.342 | 0.876 | 127.83 | 14.4 |
| 14.5 | 0.88 | 0.64 | 0.91 | -0.06 | 0.25 | -0.12 | 2.32 | 2.05 | 2.39 | 0.28 | 0.45 | -0.04 | 1.267 | 0.890 | 130.76 | 14.6 |
| 14.6 | 0.97 | 0.74 | 0.79 | -0.14 | 0.14 | 0.01 | 2.30 | 2.04 | 2.35 | 0.27 | 0.17 | 0.11 | 1.267 | 0.880 | 130.18 | 14.3 |
| 14.7 | 1.06 | 0.84 | 0.92 | -0.10 | 0.17 | -0.13 | 2.36 | 1.79 | 2.18 | 0.25 | 0.27 | 0.13 | 1.275 | 0.827 | 123.26 | 12.9 |
| 15.0 | 0.61 | 1.07 | 0.65 | -0.13 | -0.08 | -0.24 | 2.60 | 2.17 | 2.21 | 0.08 | -0.01 | -0.03 | 1.271 | 0.916 | 139.28 | 15.4 |
| 15.5 | 0.49 | 0.60 | 0.60 | -0.10 | 0.19 | -0.11 | 2.25 | 2.11 | 2.07 | -0.25 | 0.17 | -0.01 | 1.179 | 0.909 | 142.83 | 15.5 |
| 16.0 | 0.74 | 0.93 | 0.92 | 0.14 | 0.09 | -0.14 | 2.06 | 1.91 | 2.20 | -0.17 | 0.23 | 0.01 | 1.244 | 0.826 | 133.88 | 13.0 |
| 16.5 | 0.56 | 0.99 | 0.73 | 0.17 | -0.07 | -0.20 | 1.88 | 1.75 | 1.85 | 0.00 | 0.20 | -0.01 | 1.171 | 0.779 | 130.32 | 12.2 |
| 17.0 | 0.61 | 0.66 | 0.43 | 0.08 | -0.04 | 0.06 | 1.85 | 1.81 | 2.02 | 0.02 | 0.04 | -0.20 | 1.128 | 0.839 | 144.55 | 13.8 |
| 17.5 | 0.67 | 0.88 | 0.43 | 0.10 | 0.11 | 0.03 | 1.88 | 2.16 | 2.00 | 0.03 | 0.09 | 0.00 | 1.178 | 0.855 | 151.57 | 14.1 |
| 18.0 | 0.54 | 0.70 | 0.44 | 0.12 | -0.02 | 0.00 | 1.88 | 2.05 | 1.93 | 0.04 | 0.06 | -0.11 | 1.138 | 0.859 | 156.72 | 14.3 |
| 18.5 | 0.29 | 0.33 | 0.33 | -0.01 | 0.09 | -0.04 | 1.70 | 1.80 | 1.72 | 0.10 | 0.04 | -0.03 | 1.022 | 0.852 | 159.83 | 15.1 |
| 19.0 | 0.14 | 0.09 | 0.17 | -0.03 | -0.04 | 0.10 | 1.70 | 1.99 | 1.68 | 0.08 | 0.13 | 0.02 | 0.982 | 0.913 | 175.83 | 17.5 |
| 19.5 | 0.12 | -0.01 | 0.15 | -0.01 | -0.08 | 0.05 | 1.70 | 1.75 | 1.62 | -0.02 | 0.00 | 0.04 | 0.942 | 0.896 | 177.16 | 17.7 |
| 20.0 | 0.18 | 0.17 | 0.17 | -0.04 | 0.07 | -0.06 | 1.67 | 1.48 | 1.62 | 0.08 | -0.02 | 0.06 | 0.943 | 0.843 | 170.95 | 15.9 |
| 20.5 | -0.02 | 0.10 | -0.01 | -0.01 | 0.03 | -0.07 | 1.43 | 1.40 | 1.43 | 0.00 | 0.05 | -0.02 | 0.850 | 0.835 | 173.44 | 17.5 |
| 21.0 | 0.03 | 0.05 | 0.04 | -0.05 | 0.03 | -0.03 | 1.42 | 1.32 | 1.37 | 0.09 | -0.05 | -0.02 | 0.839 | 0.815 | 173.55 | 17.1 |
| 21.5 | -0.06 | 0.08 | -0.04 | -0.06 | 0.11 | 0.02 | 1.26 | 1.24 | 1.20 | 0.02 | 0.00 | -0.01 | 0.783 | 0.786 | 171.20 | 17.6 |
| 22.0 | -0.05 | 0.14 | 0.13 | -0.06 | 0.04 | -0.05 | 1.18 | 1.20 | 1.17 | 0.07 | -0.02 | 0.00 | 0.794 | 0.746 | 166.45 | 15.9 |
| 22.5 | 0.21 | 0.16 | 0.22 | 0.05 | 0.23 | 0.09 | 1.23 | 1.36 | 1.41 | -0.05 | 0.13 | -0.13 | 0.879 | 0.758 | 172.84 | 14.7 |
| 23.0 | -0.06 | 0.01 | 0.02 | -0.07 | -0.04 | -0.03 | 0.94 | 0.98 | 0.98 | -0.01 | 0.03 | -0.01 | 0.692 | 0.698 | 162.70 | 17.5 |
| 23.5 | -0.12 | -0.02 | -0.02 | -0.05 | 0.01 | -0.01 | 0.96 | 0.97 | 0.99 | -0.04 | 0.00 | 0.01 | 0.679 | 0.717 | 170.82 | 18.6 |
| 24.0 | -0.11 | -0.06 | -0.03 | -0.04 | -0.01 | -0.01 | 0.89 | 0.97 | 0.95 | -0.06 | -0.02 | 0.04 | 0.660 | 0.711 | 172.91 | 19.2 |
| 24.5 | -0.06 | -0.07 | -0.10 | -0.01 | 0.03 | 0.01 | 0.74 | 0.75 | 0.79 | -0.05 | 0.00 | 0.01 | 0.585 | 0.650 | 161.39 | 20.3 |
| 25.0 | 0.03 | 0.04 | 0.03 | -0.01 | 0.02 | 0.01 | 0.64 | 0.72 | 0.68 | -0.04 | 0.02 | 0.02 | 0.596 | 0.569 | 144.25 | 17.1 |

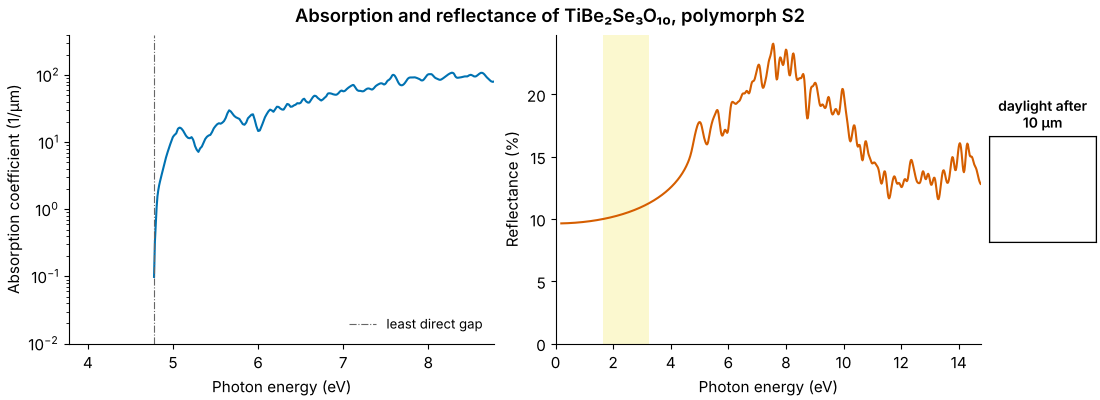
The absorption coefficient of the mean permittivity (left), and the reflectance face on as a mean over polarisations, smoothed by 0.05 eV (middle), moved up by 1.24 eV to HSE06's gap. Yellow marks the visible range. The square is the colour of daylight after 10 µm of the crystal, with no loss to reflection.

Daylight that has passed 10 µm of the crystal has the CIELAB coordinates L* 100, a* 0, b* 0, which is colourless. With no shift it has L* 100, a* 0, b* 0, which is colourless. Daylight and the eye are the CIE's standards, D65 and the observer of 1931.

These are the most prominent peaks of the mean ε₂ between bands below 15 eV, after smoothing by 0.1 eV. The shares are those of the transitions within 0.25 eV of each, by the shells on which they start and end.

| Energy (eV) | ε₂ | Largest shares |
| --- | --- | --- |
| 5.10 | 1.13 | O p → Ti d 64% and Se p → Ti d 8% |
| 7.56 | 4.84 | O p → Ti d 28%, O p → O p 21% and O p → Se p 21% |

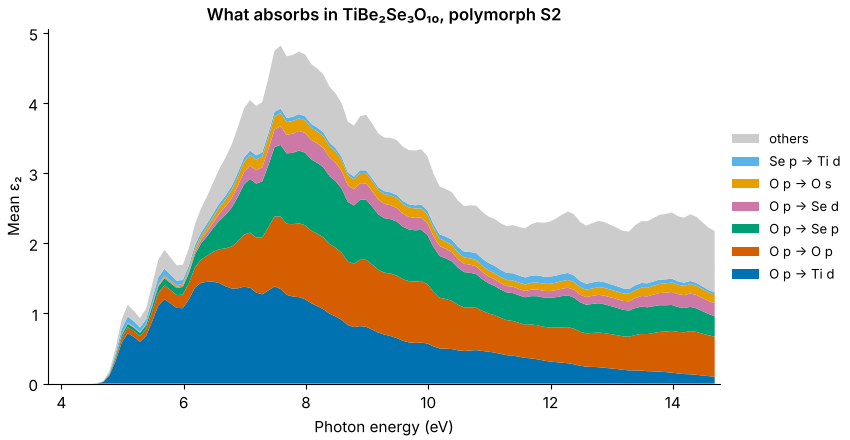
The mean ε₂, moved up by 1.24 eV to HSE06's gap, smoothed by 0.1 eV and split by the shells on which its transitions start and end. The shares are those at the coarser mesh's points, by the states' weights in the atoms' spheres.

#### Energy loss and films

A fast electron loses energy in proportion to −Im(1/ε), which peaks at a plasmon, where ε₁ passes through zero. A peak at which ε₁ stays far from zero comes from transitions between bands, and the main plasmon can lie above the range shown. Local fields, which are left out, move such peaks, and transitions above 30 eV count here only by their static part. The curve is highest near the end of its range, and isn't reliable there, since local fields can damp such a rise strongly and the calculated bands are running out.

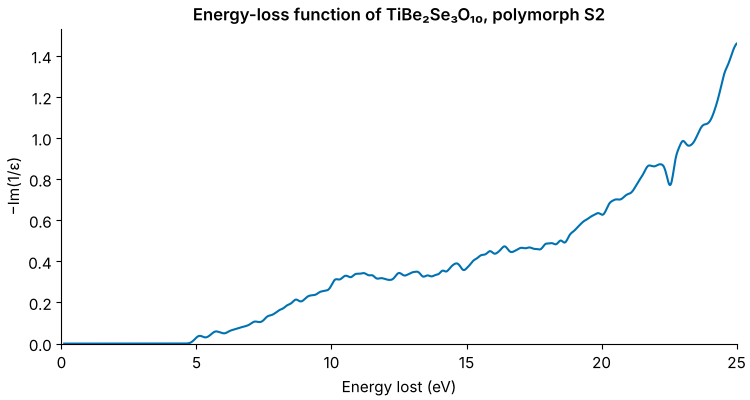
The loss function of the mean permittivity, as fast electrons would see it at small angles, moved up by 1.24 eV to HSE06's gap, smoothed by 0.1 eV.

A free-standing film of thickness d passes the share |(1 − r²) e^(iδ) / (1 − r² e^(2iδ))|² of the light, with r = (√ε − 1)/(√ε + 1) and δ = 2π √ε d/λ. The table gives it in %, for the mean permittivity.

| Wavelength (nm) | 50 nm | 200 nm | 1000 nm |
| --- | --- | --- | --- |
| 193 | 11.1 | 0.1 | 0.0 |
| 248 | 46.0 | 6.4 | 0.0 |
| 355 | 64.0 | 72.8 | 63.2 |
| 405 | 64.2 | 99.5 | 90.3 |
| 486 | 67.5 | 68.4 | 97.0 |
| 589 | 72.7 | 73.5 | 68.2 |
| 656 | 75.8 | 87.6 | 94.8 |
| 1064 | 87.9 | 77.6 | 69.4 |
| 1550 | 93.7 | 67.7 | 68.0 |
| 2500 | 97.4 | 75.9 | 67.9 |

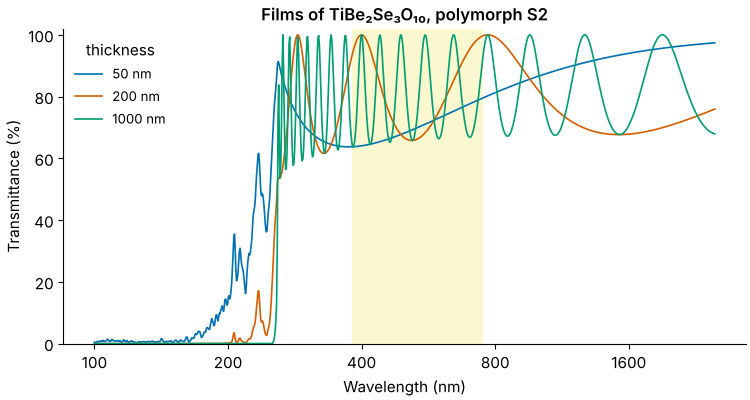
The transmittance of free-standing films of fine grains, with their interference fringes, moved up by 1.24 eV to HSE06's gap. Yellow marks the visible range.

#### Refractive index

Under the gap the principal indices are the roots of the tensor's eigenvalues, and the birefringence is the greatest less the least. The lattice's part, which lowers the index in the infrared, is left out.

| Wavelength (nm) | Least | Middle | Greatest | Mean | Birefringence |
| --- | --- | --- | --- | --- | --- |
| 355 | 1.981 | 2.056 | 2.063 | 2.033 | 0.082 |
| 405 | 1.944 | 2.016 | 2.027 | 1.995 | 0.083 |
| 486 | 1.912 | 1.981 | 1.995 | 1.962 | 0.083 |
| 589 | 1.891 | 1.958 | 1.974 | 1.941 | 0.082 |
| 656 | 1.883 | 1.949 | 1.965 | 1.933 | 0.082 |
| 1064 | 1.864 | 1.928 | 1.945 | 1.912 | 0.081 |
| 1550 | 1.858 | 1.921 | 1.939 | 1.906 | 0.081 |
| 2500 | 1.855 | 1.918 | 1.935 | 1.903 | 0.081 |
| 5000 | 1.853 | 1.916 | 1.934 | 1.901 | 0.080 |

The Abbe number is (n₅₈₉ − 1)/(n₄₈₆ − n₆₅₆) = 0.9410/0.02986 = 32. Infrared phonons and excitons, which are missing, would both lower it.

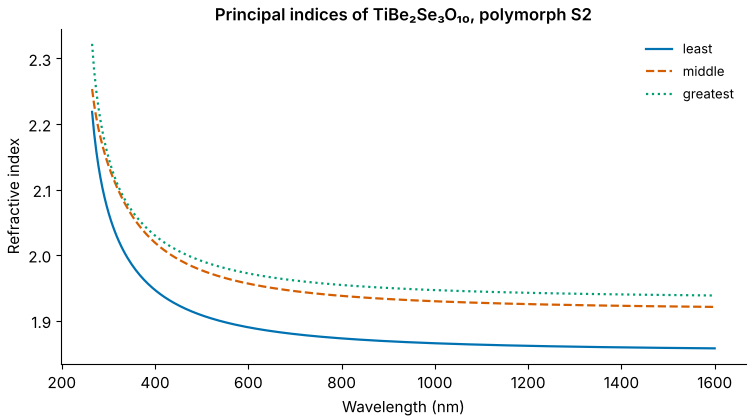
The three principal refractive indices where the crystal doesn't absorb by direct transitions, moved up by 1.24 eV to HSE06's gap. The lattice's part is left out.

Up to 3.58 eV the mean permittivity fits Sellmeier's form n² = 2.1189 + 1.4945 λ²/(λ² − 0.03259), with λ in µm, and misses by 3.6e-04 as a root mean square. From it come the group index, n − λ dn/dλ, and the dispersion of the group velocity, λ³/(2πc²) d²n/dλ². The lattice's part, which turns the dispersion negative in the infrared, is left out.

| Wavelength (nm) | Index | Group index | Dispersion (fs²/mm) |
| --- | --- | --- | --- |
| 355 | 2.033 | 2.379 | 918 |
| 405 | 1.996 | 2.228 | 644 |
| 486 | 1.963 | 2.104 | 434 |
| 589 | 1.941 | 2.029 | 310 |
| 656 | 1.933 | 2.001 | 262 |
| 1064 | 1.912 | 1.936 | 140 |
| 1550 | 1.906 | 1.917 | 91 |
| 2500 | 1.903 | 1.907 | 55 |

#### Excitons

The gap is indirect, so this is the exciton between the two band edges, and not the one that light makes directly. The band structure's run gave the edges' curvatures along x, y and z, as inverse masses in units of the free electron's: 0.199, 0.493, 0.126 for holes and 0.026, 0.761, 0.262 for electrons. Their means are 0.273 and 0.350, so the reduced mass is μ = 1/(0.273 + 0.350) = 1.607. With the electronic permittivity ε = 3.61, the hydrogen model binds an exciton by 13.606 eV × μ/ε² = 1675 meV, at a radius of 0.529 Å × ε/μ = 1.2 Å. That radius is under 8 Å, the least at which the model is trusted here, so the number only says that the exciton is tightly bound.

#### Error bars

Each value was found again from the coarser mesh's spectrum, and with the gap raised by its own error bar. Its error bar is the root of the sum of the two changes' squares. That covers the sampling of the Brillouin zone alone. The last column has each value with r²SCAN+rVV10's own gap, and so shows how much it hangs on the functional. Neither covers excitons, local fields or the lattice's motion.

|  | Finer mesh | Coarser mesh | Gap raised by its error bar | ± | With no shift |
| --- | --- | --- | --- | --- | --- |
| Mean electronic permittivity after the shift | 3.613 | 3.612 | 3.612 | 0.002 | 4.004 |
| Least principal permittivity | 3.433 | 3.431 | 3.432 | 0.001 | 3.792 |
| Greatest principal permittivity | 3.737 | 3.735 | 3.736 | 0.002 | 4.143 |
| Mean index at 589 nm | 1.9410 | 1.9405 | 1.9408 | 0.0005 | 2.0717 |
| Birefringence at 589 nm without local fields | 0.0823 | 0.0821 | 0.0823 | 0.0002 | 0.0876 |
| Abbe number | 31.5 | 31.5 | 31.5 | 0.0 | 18.5 |
| Energy at which absorption first reaches 1 per µm (eV) | 4.807 | 4.821 | 4.809 | 0.015 | 3.577 |
| Absorption 0.5 eV above the least direct gap (1/µm) | 7.79 | 7.60 | 7.81 | 0.20 | 5.89 |
| Absorption 1 eV above the least direct gap (1/µm) | 22.32 | 23.77 | 22.47 | 1.45 | 17.42 |
| Reflectance at 589 nm (%) | 10.24 | 10.23 | 10.23 | 0.01 | 12.17 |

The error bar of HSE06's gaps is the 0.0024 eV between its two meshes, and covers the mesh alone.

#### Limits

The least gap is 0.10 eV under the least direct one, and absorption between the two, which needs a phonon, is left out.

The shift rests on HSE06. Another hybrid can give another gap, which the error bars don't cover.

The exciton's radius is too small for the hydrogen model, so its binding is only a rough size.

Local fields differ between the axes, so they can change the birefringence by far more than its error bar here. A self-consistent response to a field includes them, and this spectrum doesn't.



Further known sources of error: the limited number of empty bands.

## Carrier masses of TiBe2Se3O10 (S2)

The bands are VASP's, in r²SCAN, with a Hubbard U where the polymorph has one.

The values are those of state S2, which stands for the polymorph.

### The bands

The cell, in Å, is the one relaxed in r²SCAN+rVV10, with 16 atoms. Tensors below are in its Cartesian frame, directions in square brackets are the nearest short multiples of its vectors, within 8°, and k-points are fractions of its reciprocal vectors.

```
    4.9117    -0.0087    -0.0048
    1.1697     6.4075     0.0256
    1.6187     3.0067     6.1505
```

The density was found in r²SCAN without spin–orbit coupling, in VASP, with plane waves to 500 eV on a 6×5×4 mesh. rVV10, which serves the forces, is left out.

VASP printed these iterations, with the energy, its change and the residuals:

```
       N       E                     dE             d eps       ncg     rms          rms(c)
DAV:   1    -0.155662910103E+03   -0.15566E+03   -0.29643E+00 12464   0.244E+01    0.373E+00
DAV:   2    -0.155362931110E+03    0.29998E+00   -0.85244E-01 14440   0.182E+01    0.231E+00
DAV:   3    -0.155283475080E+03    0.79456E-01   -0.14433E-01 13936   0.729E+00    0.552E-01
DAV:   4    -0.155281748675E+03    0.17264E-02   -0.25064E-02 14472   0.162E+00    0.231E-01
DAV:   5    -0.155281660445E+03    0.88230E-04   -0.26722E-03 13464   0.439E-01    0.111E-01
DAV:   6    -0.155281658143E+03    0.23016E-05   -0.51345E-04 15392   0.230E-01    0.296E-02
DAV:   7    -0.155281670226E+03   -0.12083E-04   -0.64609E-05  8856   0.102E-01    0.137E-02
DAV:   8    -0.155281684543E+03   -0.14317E-04   -0.16712E-05  5920   0.637E-02    0.406E-03
DAV:   9    -0.155281689399E+03   -0.48566E-05   -0.10001E-05  5832   0.460E-02    0.185E-03
DAV:  10    -0.155281690875E+03   -0.14755E-05   -0.51388E-06  5936   0.371E-02
   1 F= -.15528169E+03 E0= -.15528169E+03  d E =-.310145E-56
```

Transport needs the bands' slopes within a few kT of each edge, which a uniform mesh smooths over where a valley is narrow. So the levels were found on an 8×8×8 mesh. No band bends sharply enough near an edge to need a finer spacing there. The mesh has 260 distinct k-points. 8 valence and 3 conduction bands come within 1.2 eV of the edges, and BoltzTraP2 fitted each by a Fourier series that reaches 91 Å in real space. The density, the levels and the fit took 559 s on 16 CPUs (Intel Xeon @ 2.80GHz).

These are the levels in eV that VASP returned at the 160 k-points that come nearest to either edge, with the nearest first. V1 is the highest valence level and C1 the lowest conduction level.

| k | V3 | V2 | V1 | C1 | C2 | C3 |
| --- | --- | --- | --- | --- | --- | --- |
| (0.5, 0.5, 0.5) | 1.6950 | 1.9251 | 2.2813 | 5.9301 | 6.3874 | 6.4600 |
| (0.125, 0, 0) | 1.6669 | 1.9530 | 2.1607 | 5.7316 | 6.4526 | 6.5990 |
| (0, 0, 0) | 1.6623 | 1.9674 | 2.1841 | 5.7318 | 6.4676 | 6.5993 |
| (0.25, 0, 0) | 1.6641 | 1.9441 | 2.0909 | 5.7327 | 6.4077 | 6.5994 |
| (0.375, 0, 0) | 1.6824 | 1.9426 | 1.9849 | 5.7367 | 6.3481 | 6.6045 |
| (0.5, 0.5, 0.375) | 1.6896 | 1.9338 | 2.2740 | 5.9502 | 6.3758 | 6.4832 |
| (0.5, 0, 0) | 1.7101 | 1.8680 | 1.9649 | 5.7395 | 6.3191 | 6.6092 |
| (0.375, 0.375, 0.375) | 1.6967 | 1.9379 | 2.2717 | 5.9082 | 6.4186 | 6.4828 |
| (0.125, 0, 0.125) | 1.6379 | 1.9615 | 2.1944 | 5.7428 | 6.4574 | 6.5940 |
| (0.25, 0, 0.125) | 1.6773 | 1.9576 | 2.1497 | 5.7436 | 6.4036 | 6.5847 |
| (0, 0, 0.125) | 1.6811 | 1.9597 | 2.1893 | 5.7470 | 6.4755 | 6.6082 |
| (0.375, 0, 0.125) | 1.6958 | 1.9546 | 2.0755 | 5.7494 | 6.3404 | 6.5862 |
| (0.375, 0.375, 0.25) | 1.6903 | 1.9286 | 2.2623 | 5.9375 | 6.4082 | 6.4961 |
| (0.375, 0.375, 0.5) | 1.7084 | 1.9465 | 2.2622 | 5.9164 | 6.4123 | 6.5066 |
| (0.125, 0, −0.125) | 1.7005 | 1.9410 | 2.1231 | 5.7517 | 6.4630 | 6.6161 |
| (0.5, 0.375, 0.5) | 1.6967 | 1.9382 | 2.2587 | 5.9107 | 6.3727 | 6.4922 |
| (0.25, 0, −0.125) | 1.6527 | 1.9241 | 2.0150 | 5.7540 | 6.4218 | 6.6140 |
| (0.5, 0, 0.125) | 1.6909 | 1.8917 | 2.0014 | 5.7544 | 6.3217 | 6.5989 |
| (0.375, 0.5, 0.375) | 1.6813 | 1.9447 | 2.2576 | 5.9510 | 6.3934 | 6.4959 |
| (0.375, 0, −0.125) | 1.7014 | 1.8649 | 1.9606 | 5.7550 | 6.3613 | 6.6092 |
| (0.5, 0.5, 0.25) | 1.6751 | 1.9524 | 2.2538 | 5.9999 | 6.3635 | 6.5182 |
| (0.375, 0.5, 0.25) | 1.6751 | 1.9531 | 2.2508 | 6.0004 | 6.3785 | 6.5114 |
| (0.125, −0.125, −0.125) | 1.7086 | 1.9612 | 2.0884 | 5.7623 | 6.4758 | 6.6068 |
| (0.25, −0.125, −0.125) | 1.6539 | 1.9161 | 2.0248 | 5.7626 | 6.4247 | 6.6123 |
| (0.5, 0.375, −0.375) | 1.6973 | 1.9647 | 2.2498 | 5.9533 | 6.3630 | 6.5179 |
| (0.375, 0.5, 0.5) | 1.6854 | 1.9263 | 2.2489 | 5.9324 | 6.4143 | 6.4906 |
| (0, 0.125, 0.125) | 1.6831 | 1.9662 | 2.1573 | 5.7643 | 6.4908 | 6.5980 |
| (0.5, 0.375, 0.375) | 1.6875 | 1.9223 | 2.2474 | 5.9029 | 6.3826 | 6.4874 |
| (0.375, −0.125, −0.125) | 1.6205 | 1.8709 | 2.0004 | 5.7656 | 6.3619 | 6.6137 |
| (0.125, 0.125, 0.125) | 1.6378 | 1.9280 | 2.2009 | 5.7661 | 6.4735 | 6.5826 |
| (0.25, 0.125, 0.125) | 1.6677 | 1.9152 | 2.1986 | 5.7665 | 6.4266 | 6.5748 |
| (0.375, 0.125, 0.125) | 1.6876 | 1.9315 | 2.1324 | 5.7676 | 6.3650 | 6.5810 |
| (0.5, 0.125, 0.125) | 1.6619 | 1.9216 | 2.0295 | 5.7683 | 6.3339 | 6.6006 |
| (0.375, 0.25, 0.375) | 1.6895 | 1.9590 | 2.2442 | 5.8415 | 6.3921 | 6.5297 |
| (0.25, 0.125, 0.25) | 1.6630 | 1.9608 | 2.2225 | 5.7703 | 6.4287 | 6.5742 |
| (0.125, 0.125, 0.25) | 1.6588 | 1.9798 | 2.2075 | 5.7711 | 6.4868 | 6.5977 |
| (0.375, 0.125, 0.25) | 1.6781 | 1.9604 | 2.1797 | 5.7720 | 6.3608 | 6.5632 |
| (0.25, 0.25, 0.25) | 1.6638 | 1.9266 | 2.2402 | 5.8432 | 6.4663 | 6.5358 |
| (0, 0.125, 0.25) | 1.7015 | 1.9971 | 2.1412 | 5.7732 | 6.5066 | 6.6205 |
| (0.5, 0.125, 0.25) | 1.6650 | 1.9296 | 2.0901 | 5.7742 | 6.3380 | 6.5774 |
| (0.125, −0.125, −0.25) | 1.7078 | 1.9613 | 2.0551 | 5.7749 | 6.4910 | 6.6225 |
| (0.375, −0.125, −0.25) | 1.6507 | 1.8450 | 2.0210 | 5.7750 | 6.3755 | 6.6004 |
| (0.25, −0.125, −0.25) | 1.6239 | 1.8485 | 2.0178 | 5.7755 | 6.4405 | 6.6139 |
| (0.25, 0.25, 0.375) | 1.6937 | 1.9713 | 2.2354 | 5.8446 | 6.4683 | 6.5583 |
| (0.375, 0.375, 0.125) | 1.6906 | 1.9258 | 2.2347 | 5.9891 | 6.4028 | 6.5196 |
| (0.125, 0, 0.25) | 1.6678 | 1.9739 | 2.2087 | 5.7794 | 6.4722 | 6.6023 |
| (0.125, −0.125, 0) | 1.6771 | 1.9499 | 2.1302 | 5.7798 | 6.4698 | 6.5904 |
| (0.375, 0.25, 0.25) | 1.6919 | 1.9334 | 2.2322 | 5.8396 | 6.3982 | 6.5291 |
| (0.375, 0.375, −0.375) | 1.7091 | 1.9651 | 2.2317 | 5.9570 | 6.4079 | 6.5427 |
| (0.25, 0, 0.25) | 1.6899 | 1.9572 | 2.1760 | 5.7809 | 6.4092 | 6.5736 |
| (0.25, −0.125, 0) | 1.6736 | 1.9659 | 2.0454 | 5.7810 | 6.4143 | 6.5971 |
| (0.375, 0.25, 0.5) | 1.7109 | 1.9667 | 2.2298 | 5.8772 | 6.3942 | 6.5487 |
| (0, 0, 0.25) | 1.6962 | 1.9565 | 2.2020 | 5.7845 | 6.4980 | 6.6304 |
| (0.375, 0.5, −0.375) | 1.6860 | 1.9231 | 2.2275 | 5.9527 | 6.4126 | 6.5197 |
| (0, 0.125, 0) | 1.6665 | 1.9269 | 2.1852 | 5.7851 | 6.4849 | 6.5889 |
| (0.5, 0.375, 0.25) | 1.6808 | 1.9193 | 2.2271 | 5.9326 | 6.3764 | 6.5160 |
| (0.375, 0, 0.25) | 1.7005 | 1.9321 | 2.1458 | 5.7871 | 6.3442 | 6.5637 |
| (0.375, −0.125, 0) | 1.6775 | 1.9409 | 2.0041 | 5.7873 | 6.3511 | 6.6056 |
| (0.25, 0.375, 0.25) | 1.6642 | 1.9202 | 2.2252 | 5.9430 | 6.4651 | 6.5088 |
| (0.375, 0.5, 0.125) | 1.6879 | 1.9574 | 2.2252 | 6.0521 | 6.3832 | 6.5232 |
| (0.5, 0.5, 0.125) | 1.6632 | 1.9802 | 2.2240 | 6.0515 | 6.3627 | 6.5365 |
| (0, 0, 0.5) | 1.6661 | 1.9813 | 2.2239 | 5.8394 | 6.5371 | 6.6645 |
| (0.25, 0.25, 0.125) | 1.6761 | 1.8812 | 2.2222 | 5.8755 | 6.4647 | 6.5318 |
| (0.25, 0.375, 0.375) | 1.6824 | 1.9382 | 2.2220 | 5.9137 | 6.4847 | 6.5199 |
| (0, 0.125, −0.25) | 1.7054 | 1.8759 | 2.2212 | 5.8570 | 6.5140 | 6.6159 |
| (0.125, 0.125, 0) | 1.6833 | 1.8802 | 2.1896 | 5.7922 | 6.4709 | 6.5858 |
| (0.125, 0, −0.25) | 1.7007 | 1.9380 | 2.1033 | 5.7923 | 6.4891 | 6.6365 |
| (0.5, 0, 0.25) | 1.6792 | 1.8844 | 2.0840 | 5.7930 | 6.3327 | 6.5776 |
| (0.5, 0.125, 0) | 1.6951 | 1.9184 | 1.9982 | 5.7930 | 6.3333 | 6.6055 |
| (0.5, 0.375, −0.25) | 1.6807 | 1.9915 | 2.2181 | 6.0069 | 6.3631 | 6.5388 |
| (0.375, 0.125, 0) | 1.6848 | 1.9157 | 2.0607 | 5.7951 | 6.3732 | 6.5939 |
| (0.25, 0.125, 0) | 1.6689 | 1.8783 | 2.1481 | 5.7953 | 6.4323 | 6.5853 |
| (0, 0, 0.375) | 1.6797 | 1.9719 | 2.2167 | 5.8232 | 6.5249 | 6.6539 |
| (0.375, 0, −0.25) | 1.6954 | 1.8020 | 2.0027 | 5.7964 | 6.3799 | 6.6006 |
| (0.25, 0, −0.25) | 1.6496 | 1.9043 | 1.9666 | 5.7968 | 6.4460 | 6.6214 |
| (0.25, 0.375, 0.125) | 1.6985 | 1.8895 | 2.2152 | 5.9927 | 6.4626 | 6.5082 |
| (0, 0.125, −0.375) | 1.6860 | 1.9262 | 2.2142 | 5.8677 | 6.5380 | 6.6396 |
| (0.5, 0.25, 0.5) | 1.6926 | 1.9419 | 2.2115 | 5.8755 | 6.3612 | 6.5351 |
| (0.25, 0.125, 0.375) | 1.6843 | 1.9925 | 2.2108 | 5.8053 | 6.4378 | 6.5832 |
| (0, 0.125, −0.125) | 1.6882 | 1.8862 | 2.2097 | 5.8229 | 6.4915 | 6.5968 |
| (0.375, −0.375, 0.375) | 1.6637 | 1.9634 | 2.2081 | 5.9509 | 6.3795 | 6.5216 |
| (0.125, 0.125, 0.375) | 1.6812 | 2.0237 | 2.2029 | 5.8051 | 6.5034 | 6.6230 |
| (0.375, 0.125, 0.375) | 1.6522 | 1.9598 | 2.1990 | 5.8073 | 6.3674 | 6.5557 |
| (0, 0.125, 0.375) | 1.6924 | 2.0121 | 2.1525 | 5.8078 | 6.5289 | 6.6439 |
| (0.5, 0.5, 0) | 1.6960 | 2.0002 | 2.2044 | 6.0735 | 6.3654 | 6.5402 |
| (0.25, 0.25, 0.5) | 1.7180 | 2.0041 | 2.2032 | 5.8783 | 6.4717 | 6.5880 |
| (0.375, 0.5, −0.25) | 1.6747 | 1.9409 | 2.2029 | 5.9999 | 6.4039 | 6.5499 |
| (0.5, 0.125, 0.375) | 1.6425 | 1.9209 | 2.1492 | 5.8100 | 6.3478 | 6.5577 |
| (0.25, 0.375, 0.5) | 1.7141 | 1.9565 | 2.2015 | 5.9208 | 6.4915 | 6.5515 |
| (0.125, 0.25, −0.125) | 1.7475 | 1.7970 | 2.2014 | 5.9478 | 6.5123 | 6.5773 |
| (0.5, 0.375, 0.125) | 1.6714 | 1.9435 | 2.2008 | 5.9834 | 6.3688 | 6.5429 |
| (0.125, −0.125, −0.375) | 1.6906 | 1.9473 | 2.0598 | 5.8123 | 6.5132 | 6.6272 |
| (0.375, −0.125, −0.375) | 1.6251 | 1.8519 | 2.0728 | 5.8129 | 6.3896 | 6.5759 |
| (0.5, 0.25, −0.375) | 1.7129 | 1.9467 | 2.1996 | 5.9267 | 6.3630 | 6.5483 |
| (0.375, −0.375, 0.25) | 1.6732 | 1.9780 | 2.1988 | 6.0042 | 6.3737 | 6.5254 |
| (0.375, 0.25, 0.125) | 1.6965 | 1.9096 | 2.1980 | 5.8719 | 6.4009 | 6.5454 |
| (0.25, −0.125, −0.375) | 1.6396 | 1.8120 | 2.0291 | 5.8146 | 6.4591 | 6.5978 |
| (0.125, 0, 0.375) | 1.6906 | 1.9846 | 2.1969 | 5.8211 | 6.4948 | 6.6200 |
| (0.25, 0.375, 0) | 1.7407 | 1.8723 | 2.1963 | 6.0326 | 6.4766 | 6.5233 |
| (0.125, 0.25, 0) | 1.7226 | 1.8158 | 2.1960 | 5.9165 | 6.4977 | 6.5557 |
| (0.125, −0.125, 0.125) | 1.6562 | 1.9326 | 2.1582 | 5.8168 | 6.4685 | 6.5823 |
| (0.375, −0.375, 0.5) | 1.6584 | 1.9345 | 2.1952 | 5.9094 | 6.3961 | 6.5193 |
| (0.125, 0.25, −0.25) | 1.7145 | 1.8716 | 2.1943 | 5.9494 | 6.5307 | 6.6084 |
| (0.375, 0.5, 0) | 1.7155 | 1.9698 | 2.1933 | 6.0724 | 6.3943 | 6.5382 |
| (0.125, 0.125, 0.5) | 1.6766 | 2.0201 | 2.1926 | 5.8480 | 6.5179 | 6.6445 |
| (0.25, −0.125, 0.125) | 1.7048 | 1.9455 | 2.0960 | 5.8200 | 6.4072 | 6.5755 |
| (0.375, 0.375, 0) | 1.7034 | 1.9514 | 2.1919 | 6.0322 | 6.4097 | 6.5404 |
| (0.375, 0.375, −0.25) | 1.6862 | 1.9803 | 2.1916 | 6.0077 | 6.4096 | 6.5640 |
| (0.5, 0.25, 0.375) | 1.6761 | 1.9340 | 2.1915 | 5.8389 | 6.3615 | 6.5334 |
| (0.25, 0.25, 0) | 1.7033 | 1.8557 | 2.1885 | 5.9232 | 6.4698 | 6.5496 |
| (0.25, 0, 0.375) | 1.7076 | 1.9356 | 2.1585 | 5.8247 | 6.4289 | 6.5755 |
| (0.125, 0.25, 0.125) | 1.6622 | 1.8712 | 2.1876 | 5.8734 | 6.5018 | 6.5484 |
| (0, 0.125, 0.5) | 1.6762 | 1.9867 | 2.1868 | 5.8476 | 6.5438 | 6.6532 |
| (0.375, 0.5, −0.125) | 1.6933 | 1.9640 | 2.1863 | 6.0492 | 6.3992 | 6.5540 |
| (0.125, 0.125, −0.375) | 1.6766 | 1.9541 | 2.1850 | 5.8741 | 6.5218 | 6.6486 |
| (0.375, −0.125, 0.125) | 1.7206 | 1.9381 | 2.0760 | 5.8283 | 6.3463 | 6.5802 |
| (0.375, 0.25, −0.375) | 1.7186 | 1.9640 | 2.1830 | 5.9267 | 6.4039 | 6.5734 |
| (0.125, 0, −0.375) | 1.6751 | 1.9581 | 2.1206 | 5.8306 | 6.5132 | 6.6471 |
| (0.375, 0, 0.375) | 1.6788 | 1.8838 | 2.1684 | 5.8307 | 6.3637 | 6.5542 |
| (0.125, 0.125, −0.125) | 1.7227 | 1.8435 | 2.1807 | 5.8341 | 6.4850 | 6.6055 |
| (0.125, 0.25, 0.25) | 1.6512 | 1.9319 | 2.1797 | 5.8437 | 6.5173 | 6.5624 |
| (0.375, 0.125, 0.5) | 1.6823 | 1.9226 | 2.1795 | 5.8548 | 6.3849 | 6.5658 |
| (0.125, 0.125, −0.25) | 1.7119 | 1.8709 | 2.1790 | 5.8681 | 6.5080 | 6.6315 |
| (0.25, −0.25, −0.25) | 1.6221 | 1.8579 | 2.0524 | 5.8347 | 6.4526 | 6.6010 |
| (0.375, −0.25, −0.25) | 1.6346 | 1.8883 | 2.0744 | 5.8347 | 6.3868 | 6.5866 |
| (0.5, 0.125, 0.5) | 1.6686 | 1.8920 | 2.1771 | 5.8575 | 6.3574 | 6.5529 |
| (0.5, 0.125, −0.125) | 1.7198 | 1.9110 | 2.0350 | 5.8355 | 6.3384 | 6.5924 |
| (0.25, 0.5, 0.25) | 1.6602 | 1.9365 | 2.1770 | 6.0019 | 6.4321 | 6.5183 |
| (0.5, 0, 0.375) | 1.6537 | 1.8611 | 2.1453 | 5.8359 | 6.3486 | 6.5603 |
| (0.125, −0.25, −0.25) | 1.7332 | 1.8888 | 2.0674 | 5.8364 | 6.5141 | 6.6006 |
| (0.5, 0.25, 0.25) | 1.6817 | 1.9202 | 2.1572 | 5.8365 | 6.3623 | 6.5520 |
| (0.5, 0.375, −0.125) | 1.6836 | 2.0119 | 2.1756 | 6.0379 | 6.3684 | 6.5479 |
| (0.25, 0, −0.375) | 1.6790 | 1.8744 | 2.0208 | 5.8370 | 6.4629 | 6.6117 |
| (0.25, 0.375, −0.125) | 1.7326 | 1.9018 | 2.1751 | 6.0379 | 6.4848 | 6.5577 |
| (0, 0.25, −0.125) | 1.7302 | 1.8142 | 2.1749 | 5.9340 | 6.5032 | 6.5767 |
| (0.375, 0, −0.375) | 1.6454 | 1.8019 | 2.0790 | 5.8384 | 6.3929 | 6.5807 |
| (0.375, −0.25, −0.375) | 1.6370 | 1.8983 | 2.1062 | 5.8393 | 6.3926 | 6.5616 |
| (0.25, 0.5, 0.375) | 1.6526 | 1.9379 | 2.1732 | 5.9549 | 6.4514 | 6.5294 |
| (0.375, 0.125, −0.125) | 1.6978 | 1.9340 | 1.9795 | 5.8399 | 6.3862 | 6.6013 |
| (0, 0.25, 0.25) | 1.7223 | 1.9419 | 2.1053 | 5.8401 | 6.5309 | 6.5963 |
| (0.25, 0.5, 0.125) | 1.7319 | 1.9034 | 2.1722 | 6.0492 | 6.4370 | 6.5148 |
| (0.25, 0.125, −0.125) | 1.6780 | 1.8695 | 2.0859 | 5.8406 | 6.4484 | 6.6057 |
| (0.375, −0.375, −0.375) | 1.6561 | 1.9062 | 2.1717 | 5.9021 | 6.4054 | 6.5332 |
| (0.125, 0.25, −0.375) | 1.6913 | 1.9743 | 2.1716 | 5.9204 | 6.5392 | 6.6302 |
| (0.25, −0.25, −0.375) | 1.5855 | 1.8486 | 2.0599 | 5.8419 | 6.4597 | 6.5846 |
| (0.125, 0, 0.5) | 1.6787 | 1.9787 | 2.1625 | 5.8428 | 6.5147 | 6.6393 |
| (0.125, −0.25, −0.375) | 1.7068 | 1.8736 | 2.0670 | 5.8435 | 6.5228 | 6.6016 |
| (0.5, 0.375, 0) | 1.6862 | 1.9957 | 2.1688 | 6.0273 | 6.3692 | 6.5506 |
| (0, 0.25, −0.25) | 1.7244 | 1.8326 | 2.1687 | 5.9397 | 6.5322 | 6.5886 |
| (0.375, 0.375, −0.125) | 1.6948 | 1.9779 | 2.1686 | 6.0395 | 6.4129 | 6.5596 |
| (0, 0.25, 0.375) | 1.7188 | 1.9731 | 2.0934 | 5.8445 | 6.5462 | 6.6163 |
| (0.25, 0.375, −0.375) | 1.7160 | 1.9796 | 2.1673 | 5.9587 | 6.4886 | 6.5820 |
| (0.125, 0.25, 0.375) | 1.6896 | 1.9933 | 2.1671 | 5.8455 | 6.5308 | 6.5943 |
| (0.5, 0, 0.5) | 1.6293 | 1.8485 | 2.1668 | 5.8554 | 6.3563 | 6.5542 |
| (0.375, −0.375, 0.125) | 1.7053 | 1.9866 | 2.1652 | 6.0342 | 6.3787 | 6.5347 |
| (0.375, −0.25, 0.375) | 1.6756 | 1.9307 | 2.1650 | 5.9256 | 6.3812 | 6.5373 |
| (0.5, 0.125, −0.375) | 1.7223 | 1.8592 | 2.1640 | 5.8855 | 6.3578 | 6.5601 |
| (0.25, 0, 0.5) | 1.7033 | 1.8962 | 2.1007 | 5.8490 | 6.4544 | 6.5913 |
| (0.25, 0.5, 0.5) | 1.6821 | 1.9164 | 2.1618 | 5.9364 | 6.4788 | 6.5428 |
| (0.25, 0.125, 0.5) | 1.6996 | 1.9962 | 2.1595 | 5.8516 | 6.4542 | 6.6023 |

BoltzTraP2 returned 2.2813 eV for the valence band's top and 5.7312 eV for the conduction band's bottom. Their difference is a gap of 3.450 eV, against 3.444 eV in the run that relaxed the cell, which had rVV10 and other settings. A semilocal gap is too narrow, and a hybrid functional widens it by mixing in exact exchange. In separate runs in our DFT code, the dielectric-dependent hybrid of r²SCAN made this state's gap 2.693 eV wider than r²SCAN did, so for transport the two sides were moved that much further apart. That matters only for carriers that heat excites across it, and leaves the masses as they are.

A series can swing between its points, so 40 further k-points beside the edges were calculated and kept out of the fit:

| k | V1 calculated | V1 fitted | C1 calculated | C1 fitted |
| --- | --- | --- | --- | --- |
| (0.004, −0.009, −0.005) | 2.1838 | 2.1839 | 5.7320 | 5.7320 |
| (−0.02, −0.007, 0.014) | 2.1832 | 2.1834 | 5.7326 | 5.7326 |
| (−0.012, 0.024, −0.035) | 2.1872 | 2.1873 | 5.7369 | 5.7369 |
| (−0.051, 0.044, 0.028) | 2.1703 | 2.1704 | 5.7360 | 5.7360 |
| (0.129, −0.009, −0.005) | 2.1553 | 2.1554 | 5.7315 | 5.7315 |
| (0.105, −0.007, 0.014) | 2.1701 | 2.1701 | 5.7314 | 5.7314 |
| (0.113, 0.024, −0.035) | 2.1619 | 2.1619 | 5.7396 | 5.7396 |
| (0.074, 0.044, 0.028) | 2.1853 | 2.1855 | 5.7374 | 5.7374 |
| (0.254, −0.009, −0.005) | 2.0810 | 2.0813 | 5.7327 | 5.7327 |
| (0.23, −0.007, 0.014) | 2.1093 | 2.1098 | 5.7319 | 5.7319 |
| (0.238, 0.024, −0.035) | 2.0908 | 2.0889 | 5.7413 | 5.7413 |
| (0.199, 0.044, 0.028) | 2.1541 | 2.1543 | 5.7382 | 5.7383 |
| (0.379, −0.009, −0.005) | 1.9779 | 1.9791 | 5.7369 | 5.7369 |
| (0.355, −0.007, 0.014) | 2.0076 | 2.0047 | 5.7360 | 5.7360 |
| (0.363, 0.024, −0.035) | 1.9829 | 1.9861 | 5.7437 | 5.7437 |
| (0.324, 0.044, 0.028) | 2.0722 | 2.0646 | 5.7406 | 5.7407 |
| (0.379, 0.366, 0.245) | 2.2605 | 2.2603 | 5.9328 | 5.9328 |
| (0.355, 0.369, 0.264) | 2.2631 | 2.2632 | 5.9291 | 5.9291 |
| (0.363, 0.399, 0.215) | 2.2574 | 2.2572 | 5.9686 | 5.9685 |
| (0.324, 0.419, 0.278) | 2.2535 | 2.2538 | 5.9572 | 5.9572 |
| (0.379, 0.366, 0.37) | 2.2711 | 2.2711 | 5.9040 | 5.9039 |
| (0.355, 0.369, 0.389) | 2.2685 | 2.2685 | 5.9051 | 5.9050 |
| (0.363, 0.399, 0.34) | 2.2698 | 2.2700 | 5.9264 | 5.9264 |
| (0.324, 0.419, 0.403) | 2.2531 | 2.2532 | 5.9268 | 5.9267 |
| (0.379, 0.366, 0.495) | 2.2628 | 2.2628 | 5.9125 | 5.9125 |
| (0.355, 0.369, −0.486) | 2.2536 | 2.2537 | 5.9189 | 5.9188 |
| (0.363, 0.399, 0.465) | 2.2648 | 2.2649 | 5.9184 | 5.9182 |
| (0.324, 0.419, −0.472) | 2.2353 | 2.2357 | 5.9339 | 5.9338 |
| (−0.496, −0.009, −0.005) | 1.9651 | 1.9652 | 5.7396 | 5.7397 |
| (0.48, −0.007, 0.014) | 1.9664 | 1.9664 | 5.7399 | 5.7399 |
| (0.488, 0.024, −0.035) | 1.9684 | 1.9670 | 5.7452 | 5.7452 |
| (0.449, 0.044, 0.028) | 1.9736 | 1.9809 | 5.7438 | 5.7438 |
| (−0.496, 0.491, 0.37) | 2.2725 | 2.2725 | 5.9499 | 5.9499 |
| (0.48, 0.494, 0.389) | 2.2774 | 2.2774 | 5.9447 | 5.9447 |
| (0.488, −0.476, 0.34) | 2.2696 | 2.2697 | 5.9669 | 5.9670 |
| (0.449, −0.456, 0.403) | 2.2693 | 2.2692 | 5.9457 | 5.9458 |
| (−0.496, 0.491, 0.495) | 2.2811 | 2.2810 | 5.9299 | 5.9299 |
| (0.48, 0.494, −0.486) | 2.2805 | 2.2803 | 5.9307 | 5.9306 |
| (0.488, −0.476, 0.465) | 2.2795 | 2.2794 | 5.9323 | 5.9323 |
| (0.449, −0.456, −0.472) | 2.2649 | 2.2649 | 5.9260 | 5.9260 |

Over all the bands, weighted by how near each level is to its edge, the root mean square miss is 0.7 meV. The series doesn't overshoot the calculated edges.

### Valleys and band edges

A valley is a minimum of a band's distance from the gap. Minima with a barrier of under 15 meV between them count as one valley, which is placed at a point of symmetry if it holds one, and its depth is that of its lowest point. These lie within 0.3 eV of their edge. Copies are those that symmetry makes, less any that are joined in that way, and more copies or bands hold more carriers at the same energy.

| Carriers | k | Depth (eV) | Copies | Bands |
| --- | --- | --- | --- | --- |
| holes | (0.5, 0.5, 0.5) | 0.000 | 1 | 1 |
| holes | (0.131, 0.181, 0.467) | 0.247 | 2 | 1 |
| holes | (−0.476, 0.319, −0.1) | 0.263 | 2 | 1 |
| electrons | (0, 0, 0) | 0.000 | 1 | 1 |

The highest valence band is 0.32 eV wide among the calculated points, and the lowest conduction band 0.34 eV.

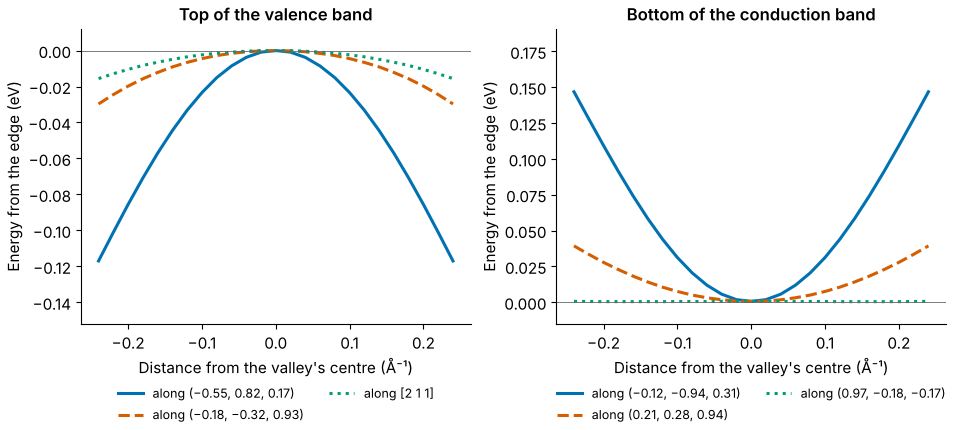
The interpolated bands of TiBe2Se3O10 (S2) near each edge, in r²SCAN, along the three principal axes of that side's conductivity. Thick lines are the band at the edge, and thin ones any of the next three that come into view. The two panels have their own scales.

The band at the holes' edge, in eV from that edge, through k = (0.5, 0.5, 0.5):

| Distance (Å⁻¹) | Along (−0.55, 0.82, 0.17) | Along (−0.18, −0.32, 0.93) | Along [2 1 1] |
| --- | --- | --- | --- |
| −0.24 | −0.1170 | −0.0297 | −0.0156 |
| −0.22 | −0.1011 | −0.0245 | −0.0129 |
| −0.20 | −0.0856 | −0.0198 | −0.0105 |
| −0.18 | −0.0709 | −0.0157 | −0.0083 |
| −0.16 | −0.0571 | −0.0122 | −0.0065 |
| −0.14 | −0.0445 | −0.0091 | −0.0049 |
| −0.12 | −0.0332 | −0.0066 | −0.0035 |
| −0.10 | −0.0234 | −0.0045 | −0.0024 |
| −0.08 | −0.0151 | −0.0028 | −0.0015 |
| −0.06 | −0.0086 | −0.0016 | −0.0009 |
| −0.04 | −0.0038 | −0.0007 | −0.0004 |
| −0.02 | −0.0009 | −0.0002 | −0.0001 |
| 0.00 | 0.0000 | 0.0000 | 0.0000 |
| 0.02 | −0.0009 | −0.0002 | −0.0001 |
| 0.04 | −0.0038 | −0.0007 | −0.0004 |
| 0.06 | −0.0086 | −0.0016 | −0.0009 |
| 0.08 | −0.0151 | −0.0028 | −0.0015 |
| 0.10 | −0.0234 | −0.0045 | −0.0024 |
| 0.12 | −0.0332 | −0.0066 | −0.0035 |
| 0.14 | −0.0445 | −0.0091 | −0.0049 |
| 0.16 | −0.0571 | −0.0122 | −0.0065 |
| 0.18 | −0.0709 | −0.0157 | −0.0083 |
| 0.20 | −0.0856 | −0.0198 | −0.0105 |
| 0.22 | −0.1011 | −0.0245 | −0.0129 |
| 0.24 | −0.1170 | −0.0297 | −0.0156 |

Its rise is its mean move away from the gap at ±0.04 Å⁻¹, and a parabola has m/mₑ = 3.81 eV Å² × k² over that rise. These masses are the fitted series' at this one point, and the next section's average over all the warm carriers. A rise that is smaller than the fit's miss of 0.7 meV gives only a rough one.

| Along | Rise (meV) | Mass (mₑ) |
| --- | --- | --- |
| (−0.55, 0.82, 0.17) | 3.80 | 1.6 |
| (−0.18, −0.32, 0.93) | 0.70 | 8.7 |
| [2 1 1] | 0.40 | 15 |

The band at the electrons' edge, in eV from that edge, through k = (0, 0, 0):

| Distance (Å⁻¹) | Along (−0.12, −0.94, 0.31) | Along (0.21, 0.28, 0.94) | Along (0.97, −0.18, −0.17) |
| --- | --- | --- | --- |
| −0.24 | 0.1468 | 0.0393 | 0.0006 |
| −0.22 | 0.1279 | 0.0334 | 0.0005 |
| −0.20 | 0.1093 | 0.0278 | 0.0004 |
| −0.18 | 0.0913 | 0.0228 | 0.0004 |
| −0.16 | 0.0742 | 0.0182 | 0.0004 |
| −0.14 | 0.0583 | 0.0141 | 0.0004 |
| −0.12 | 0.0439 | 0.0105 | 0.0004 |
| −0.10 | 0.0312 | 0.0075 | 0.0005 |
| −0.08 | 0.0205 | 0.0050 | 0.0005 |
| −0.06 | 0.0119 | 0.0031 | 0.0005 |
| −0.04 | 0.0056 | 0.0017 | 0.0006 |
| −0.02 | 0.0018 | 0.0008 | 0.0006 |
| 0.00 | 0.0006 | 0.0006 | 0.0006 |
| 0.02 | 0.0018 | 0.0008 | 0.0006 |
| 0.04 | 0.0056 | 0.0017 | 0.0006 |
| 0.06 | 0.0119 | 0.0031 | 0.0005 |
| 0.08 | 0.0205 | 0.0050 | 0.0005 |
| 0.10 | 0.0312 | 0.0075 | 0.0005 |
| 0.12 | 0.0439 | 0.0105 | 0.0004 |
| 0.14 | 0.0583 | 0.0141 | 0.0004 |
| 0.16 | 0.0742 | 0.0182 | 0.0004 |
| 0.18 | 0.0913 | 0.0228 | 0.0004 |
| 0.20 | 0.1093 | 0.0278 | 0.0004 |
| 0.22 | 0.1279 | 0.0334 | 0.0005 |
| 0.24 | 0.1468 | 0.0393 | 0.0006 |

Its rises and masses are found in the same way.

| Along | Rise (meV) | Mass (mₑ) |
| --- | --- | --- |
| (−0.12, −0.94, 0.31) | 5.00 | 1.2 |
| (0.21, 0.28, 0.94) | 1.10 | 5.5 |
| (0.97, −0.18, −0.17) | 0.00 | flat |

### Effective masses

The mass that counts for conduction averages over every valley and band that the carriers occupy. With one time τ between collisions, σ = ne²τ/m, so the calculated σ/τ and n give the tensor 1/m without any knowledge of τ.

For holes at 300 K, BoltzTraP2 returned these densities and conductivities, with σ/τ in 10¹⁶ S/(m s):

| Fermi level into the band (eV) | Holes per cm³ | xx | xy | xz | yy | yz | zz |
| --- | --- | --- | --- | --- | --- | --- | --- |
| −0.270 | 1.19×10¹⁶ | 0.0069 | −0.0064 | −0.0016 | 0.0124 | 0.0016 | 0.0042 |
| −0.250 | 2.58×10¹⁶ | 0.0149 | −0.0140 | −0.0035 | 0.0270 | 0.0035 | 0.0091 |
| −0.230 | 5.59×10¹⁶ | 0.0323 | −0.0303 | −0.0075 | 0.0584 | 0.0075 | 0.0196 |
| −0.210 | 1.21×10¹⁷ | 0.0700 | −0.0656 | −0.0163 | 0.1266 | 0.0163 | 0.0425 |
| −0.190 | 2.63×10¹⁷ | 0.1516 | −0.1421 | −0.0354 | 0.2745 | 0.0352 | 0.0922 |
| −0.170 | 5.69×10¹⁷ | 0.3286 | −0.3080 | −0.0767 | 0.5948 | 0.0763 | 0.1998 |
| −0.150 | 1.23×10¹⁸ | 0.7119 | −0.6673 | −0.1662 | 1.2886 | 0.1653 | 0.4329 |
| −0.130 | 2.67×10¹⁸ | 1.5413 | −1.4448 | −0.3597 | 2.7898 | 0.3578 | 0.9372 |
| −0.110 | 5.77×10¹⁸ | 3.3324 | −3.1238 | −0.7773 | 6.0308 | 0.7733 | 2.0262 |
| −0.090 | 1.24×10¹⁹ | 7.1834 | −6.7341 | −1.6730 | 12.9966 | 1.6649 | 4.3675 |
| −0.070 | 2.67×10¹⁹ | 15.3875 | −14.4273 | −3.5727 | 27.8252 | 3.5577 | 9.3555 |
| −0.050 | 5.66×10¹⁹ | 32.5409 | −30.5211 | −7.5073 | 58.7810 | 7.4861 | 19.7829 |

Between those rows, the 1.0×10¹⁷ holes per cm³ of a net doping of 10¹⁷ have this σ/τ, in the same unit:

```
    0.057742    -0.054125    -0.013484
   -0.054125     0.104521     0.013412
   -0.013484     0.013412     0.035109
```

Dividing by ne²/mₑ = 0.2818, also in that unit, gives 1/m in 1/mₑ:

```
    0.20491    -0.19207    -0.04785
   -0.19207     0.37091     0.04759
   -0.04785     0.04759     0.12459
```

Its principal masses are 2.0 along (−0.55, 0.82, 0.17), 8.5 along (−0.19, −0.32, 0.93) and 14 along [2 1 1]. The conductivity mass of grains side by side is their harmonic mean, 4.28 mₑ. The Fermi level lies 0.215 eV from the edge, inside the gap, where one parabolic band of free electrons would hold 6.14×10¹⁵ per cm³. The density-of-states mass is therefore (1.00×10¹⁷/6.14×10¹⁵)^(2/3) = 6.42 mₑ.

With four different tenths of the k-points left out of the fit, though never the two at the edges, the conductivity mass is 4.282, 4.285, 4.277 and 4.285. Its largest change, 0.0067 mₑ, is taken as the error from the sampling.

For electrons at 300 K, BoltzTraP2 returned these densities and conductivities, with σ/τ in 10¹⁶ S/(m s):

| Fermi level into the band (eV) | Electrons per cm³ | xx | xy | xz | yy | yz | zz |
| --- | --- | --- | --- | --- | --- | --- | --- |
| −0.280 | 1.14×10¹⁶ | 0.0006 | 0.0027 | 0.0002 | 0.0196 | −0.0050 | 0.0063 |
| −0.260 | 2.48×10¹⁶ | 0.0013 | 0.0059 | 0.0004 | 0.0425 | −0.0108 | 0.0138 |
| −0.240 | 5.38×10¹⁶ | 0.0028 | 0.0127 | 0.0009 | 0.0921 | −0.0234 | 0.0298 |
| −0.220 | 1.17×10¹⁷ | 0.0061 | 0.0276 | 0.0018 | 0.1996 | −0.0508 | 0.0646 |
| −0.200 | 2.53×10¹⁷ | 0.0131 | 0.0598 | 0.0040 | 0.4326 | −0.1100 | 0.1401 |
| −0.180 | 5.48×10¹⁷ | 0.0285 | 0.1296 | 0.0087 | 0.9374 | −0.2384 | 0.3036 |
| −0.160 | 1.19×10¹⁸ | 0.0617 | 0.2808 | 0.0188 | 2.0309 | −0.5165 | 0.6578 |
| −0.140 | 2.57×10¹⁸ | 0.1336 | 0.6080 | 0.0407 | 4.3972 | −1.1182 | 1.4242 |
| −0.120 | 5.56×10¹⁸ | 0.2888 | 1.3147 | 0.0880 | 9.5078 | −2.4173 | 3.0790 |
| −0.100 | 1.20×10¹⁹ | 0.6227 | 2.8348 | 0.1902 | 20.4992 | −5.2094 | 6.6364 |
| −0.080 | 2.57×10¹⁹ | 1.3342 | 6.0757 | 0.4091 | 43.9284 | −11.1527 | 14.2122 |
| −0.060 | 5.46×10¹⁹ | 2.8221 | 12.8605 | 0.8724 | 92.9485 | −23.5496 | 30.0305 |

Between those rows, the 1.0×10¹⁷ electrons per cm³ of a net doping of 10¹⁷ have this σ/τ, in the same unit:

```
    0.005201     0.023669     0.001583
    0.023669     0.171185    -0.043539
    0.001583    -0.043539     0.055450
```

Dividing by ne²/mₑ = 0.2818, also in that unit, gives 1/m in 1/mₑ:

```
    0.01846     0.08399     0.00562
    0.08399     0.60748    -0.15451
    0.00562    -0.15451     0.19677
```

Its principal masses are 1.5 along (0.12, 0.94, −0.31), 6.6 along (0.21, 0.28, 0.94) and over 30 along (0.97, −0.18, −0.17). The conductivity mass of grains side by side is their harmonic mean, 3.65 mₑ. The Fermi level lies 0.224 eV from the edge, inside the gap, where one parabolic band of free electrons would hold 4.34×10¹⁵ per cm³. The density-of-states mass is therefore (1.00×10¹⁷/4.34×10¹⁵)^(2/3) = 8.10 mₑ.

With four different tenths of the k-points left out of the fit, though never the two at the edges, the conductivity mass is 3.650, 3.651, 3.652 and 3.649. Its largest change, 0.0052 mₑ, is taken as the error from the sampling. BoltzTraP2's four fits and sums, for both carriers, took 54 s on 4 CPUs (Intel Xeon).

Hotter carriers reach further from the edge, where a band is no longer a parabola and other valleys begin:

| Carriers | T (K) | Lightest | Middle | Heaviest | Conductivity mass | Density-of-states mass |
| --- | --- | --- | --- | --- | --- | --- |
| holes | 300 | 1.97 | 8.48 | 13.5 | 4.28 | 6.42 |
| holes | 600 | 2.53 | 10.9 | 18.9 | 5.56 | 6.89 |
| holes | 900 | 3.31 | 13.5 | 24.0 | 7.18 | 6.82 |
| electrons | 300 | 1.50 | 6.57 | over 30 | 3.65 | 8.10 |
| electrons | 600 | 1.99 | 8.92 | over 30 | 4.88 | 7.16 |
| electrons | 900 | 2.61 | 11.7 | over 30 | 6.38 | 6.54 |

### The undoped crystal

A band holds carriers as N = 2(m kT/2πħ²)^(3/2) levels at its edge would, with m the density-of-states mass above. Heat then excites nᵢ = √(N_c N_v) exp(−E_g/2kT) of each kind. The gap is 3.450 + 2.693 = 6.143 eV, with the correction from the dielectric-dependent hybrid of r²SCAN, and is kept at its value for atoms at rest. Hybrids differ in how much exact exchange they mix in, and so in the gap. In the calculation of this polymorph's optics, HSE06 widens it by 4.679 − 3.444 = 1.235 eV. That would multiply nᵢ at 300 K by exp((2.693 − 1.235) eV/2kT), which is about 1.8×10¹², and shows how uncertain nᵢ is.

| T (K) | N_c (per cm³) | N_v (per cm³) | E_g/2kT | nᵢ (per cm³) | Fermi level above the valence top (eV) |
| --- | --- | --- | --- | --- | --- |
| 300 | 5.79×10²⁰ | 4.09×10²⁰ | 118.81 | 1.23×10⁻³¹ | 3.067 |
| 600 | 1.36×10²¹ | 1.28×10²¹ | 59.41 | 2.10×10⁻⁵ | 3.070 |
| 900 | 2.18×10²¹ | 2.32×10²¹ | 39.60 | 14200 | 3.074 |

### Limits

A mass's error bar is its largest change when a tenth of the k-points is left out of the fit. That covers the sampling alone, and not the functional or the model. No Boltzmann mobility is given for holes. The holes' conductivity mass is over 3 electron masses, so they would go only about an atomic spacing between collisions, and band transport doesn't describe them. No Boltzmann mobility is given for electrons. The electrons' conductivity mass is over 3 electron masses, so they would go only about an atomic spacing between collisions, and band transport doesn't describe them. Whether the crystal can be doped is a question for its defects.
